# Simulated properties of MnAg2B12O21, polymorph S3

The nominal charges in MnAg2B12O21 are Mn +2, Ag +2, B +3 and O -2. A structure search gave the polymorphs and their orderings their names. “The learned potential” is the interatomic potential of that search. Our DFT code, like VASP, is a plane-wave DFT code. r²SCAN+EpsX is a hybrid whose share of exact exchange is set by the crystal's calculated ε∞. These logs supplement a report on the compound, whose other calculations supply the inputs that aren't derived here.

S3, an ordered state, as relaxed in r²SCAN+rVV10 with no U, in fractional coordinates:
P1; a 7.137, b 7.498, c 7.987, α 79.3, β 72.1, γ 66.6
Mn 0.134 0.724 0.471
Ag 0.275 0.446 0.847
Ag 0.812 0.086 0.169
B 0.490 0.358 0.456
B 0.795 0.069 0.565
B 0.395 0.559 0.199
B 0.634 0.545 0.907
B 0.494 0.852 0.288
B 0.391 0.852 0.608
B 0.266 0.010 0.877
B 0.264 0.148 0.154
B 0.060 0.446 0.307
B 0.839 0.533 0.602
B 0.808 0.726 0.009
B 0.002 0.931 0.793
O 0.941 0.968 0.421
O 0.824 0.046 0.729
O 0.319 0.491 0.556
O 0.531 0.384 0.275
O 0.604 0.200 0.543
O 0.439 0.556 0.014
O 0.060 0.048 0.885
O 0.190 0.850 0.632
O 0.428 0.909 0.744
O 0.688 0.829 0.152
O 0.368 0.739 0.270
O 0.543 0.800 0.458
O 0.326 0.070 0.995
O 0.775 0.571 0.972
O 0.682 0.496 0.738
O 0.917 0.662 0.619
O 0.155 0.581 0.286
O 0.119 0.337 0.166
O 0.911 0.427 0.454
O 0.983 0.763 0.909
O 0.352 0.057 0.287
Mn has 6 O at 1.80–1.95 Å; Ag has 4 O at 2.23–2.57 Å; B has 3 or 4 O at 1.34–1.59 Å.
By those neighbours, no two Mn share an anion; no two Ag share an anion; the B polyhedra share corners with one another and form a three-dimensional network. All the bonds between cations and anions together form a three-dimensional network.

A calculation below may use another cell or other axes, or relax the structure again.

## Magnetism of MnAg2B12O21, polymorph S3

These runs look for the magnetic ground state. They fix a Hubbard U, try several fillings of the open shells, and go on to compare spin orders where there are any to compare.

Starting structure, polymorph S3, as r²SCAN+rVV10 relaxed it
atoms  volume (Å³ an atom)
36     10.337

Our DFT code, linear response in r²SCAN+U, polymorph S3, in a first state, with U in = Ag 4.0 eV, Mn 4.0 eV, cell repeated 1×1×1
Crystal: 36 atoms, lattice volume = 372.131 Å³
Mn (atom 33 and its equivalents): n₀ = 4.8809, χ₀ = -0.3106 eV⁻¹, χ = -0.1101 eV⁻¹, U = 5.849 eV
Ag (atom 34 and its equivalents): n₀ = 9.9621, χ₀ = -0.0081 eV⁻¹, χ = -0.0075 eV⁻¹, U = 10.031 eV
Ag (atom 35 and its equivalents): n₀ = 9.9668, χ₀ = -0.0068 eV⁻¹, χ = -0.0063 eV⁻¹, U = 10.912 eV

Mean energy of the shell's filled levels (eV), polymorph S3, and the U at which r²SCAN+U meets HSE06: U in + (HSE06 − at U in) / (at U in + 1 − at U in)
element  measured from                      HSE06  at U in  at U in + 1  U (eV)
Ag       the mean of the filled O p levels  3.184  1.566    1.094        0.57

Our DFT code, linear response in r²SCAN+U, polymorph S3, in the lowest state of an earlier search, with U in = Ag 0.57 eV, Mn 5.85 eV, cell repeated 1×1×1
Crystal: 36 atoms, lattice volume = 372.131 Å³
Mn (atom 33 and its equivalents): n₀ = 4.8557, χ₀ = -0.2830 eV⁻¹, χ = -0.1032 eV⁻¹, U = 6.047 eV
Ag (atom 34 and its equivalents): n₀ = 9.9388, χ₀ = -0.0257 eV⁻¹, χ = -0.0212 eV⁻¹, U = 7.454 eV
Ag (atom 35 and its equivalents): n₀ = 9.9470, χ₀ = -0.0210 eV⁻¹, χ = -0.0177 eV⁻¹, U = 7.922 eV

Our DFT code, linear response in r²SCAN+U, polymorph S3, in the lowest state of an earlier search, with U in = Ag 7.69 eV, Mn 6.05 eV, cell repeated 1×1×1
Crystal: 36 atoms, lattice volume = 372.131 Å³
Mn (atom 33 and its equivalents): n₀ = 4.8464, χ₀ = -0.2723 eV⁻¹, χ = -0.1030 eV⁻¹, U = 6.030 eV
Ag (atom 34 and its equivalents): n₀ = 9.9721, χ₀ = -0.0047 eV⁻¹, χ = -0.0044 eV⁻¹, U = 12.111 eV
Ag (atom 35 and its equivalents): n₀ = 9.9752, χ₀ = -0.0040 eV⁻¹, χ = -0.0038 eV⁻¹, U = 12.765 eV

Mean energy of the shell's filled levels (eV), polymorph S3, and the U at which r²SCAN+U meets HSE06: U in + (HSE06 − at U in) / (at U in + 1 − at U in)
element  measured from                      HSE06  at U in  at U in + 1  U (eV)
Ag       the mean of the filled O p levels  3.184  -0.198   -0.68        0.68

Our DFT code, linear response in r²SCAN+U, polymorph S3, in the lowest state of the search below, with U in = Ag 0.68 eV, Mn 6.03 eV, cell repeated 1×1×1
Crystal: 36 atoms, lattice volume = 372.131 Å³
Mn (atom 33 and its equivalents): n₀ = 4.8535, χ₀ = -0.2792 eV⁻¹, χ = -0.1025 eV⁻¹, U = 6.065 eV
Ag (atom 34 and its equivalents): n₀ = 9.9393, χ₀ = -0.0254 eV⁻¹, χ = -0.0210 eV⁻¹, U = 7.487 eV
Ag (atom 35 and its equivalents): n₀ = 9.9474, χ₀ = -0.0207 eV⁻¹, χ = -0.0176 eV⁻¹, U = 7.943 eV

U by element, polymorph S3. The U used comes from the state before the last search, as the mean over that element's sites, and the last column is how far it moves when recalculated in that search's lowest state
element  U used (eV)  from              change (eV)
Ag       0.68         matched to HSE06  7.03
Mn       6.03         linear response   0.04
Ag's change is to a value by linear response, so it mixes two definitions of U

Occupation-matrix control in r²SCAN+U, polymorph S3, Mn with 5 electrons: 5 of 5 starts converged, and the lowest 5 end within 1 meV an ion of each other
above lowest (eV an ion)  gap (eV)  moments (μB)
0.0000                    1.06      Mn +2.90 Ag -0.02,-0.01

Occupation-matrix control in r²SCAN+U, polymorph S3, Ag with 10 electrons: 1 of 1 starts converged (the shell has 1 high-spin filling), and the lowest 1 are listed
start                                     above lowest (eV an ion)  gap (eV)  moments (μB)
↑ z2 xz yz x2-y2 xy, ↓ z2 xz yz x2-y2 xy  0.0000                    1.06      Mn +2.90 Ag -0.02,-0.01

U-ramping in r²SCAN+U, polymorph S3
share of U  E (eV)        gap (eV)
0           -32957.69771  1.671
0.1         -32957.29401  1.624
0.2         -32956.8964   1.576
0.4         -32956.12079  1.468
0.6         -32955.37382  1.346
0.8         -32954.65941  1.21
1           -32953.98264  1.065

The routes to the ground state at that U, polymorph S3. Each is named for its start, which the run is free to leave. The fillings tried have the nominal charge's count of electrons, or one within an electron of it. Where none of them beat the state that the search began with, an element's lowest filling is that state's
route                          E (eV)        gap (eV)  moments (μB)
lowest of all                  -32953.98265  1.061     Mn +2.90 Ag -0.02,-0.01
each element's lowest filling  -32953.98264  1.06      Mn +2.90 Ag -0.02,-0.01
Our code's search              -32953.98265  1.061     Mn +2.90 Ag -0.02,-0.01
U-ramping                      -32953.98264  1.065     Mn +2.90 Ag -0.02,-0.01

The order that is called the lowest from here on, polymorph S3
ud in 100/010/001

Our DFT code, the lowest of the runs with spin–orbit coupling, polymorph S3. Fully relativistic potentials give this energy a zero of its own.
Our DFT code, high-frequency dielectric tensor by linear response in HSE06, polymorph S3, and the hybrid's share of exact exchange
  3.051   -0.139    0.218
 -0.139    2.940    0.246
  0.218    0.246    3.495
3 / trace = 3 / 9.486 = 0.316
Our DFT code warned that the k-mesh looks too coarse for this response.

### Limits

An order is the lowest only among the collinear ones that were tried, and on the one state of the open shells that they started from. Any temperature is for classical spins with fitted couplings. For an open f shell that isn't half filled, those leave out the shell's large anisotropy, and the temperature is no prediction.

## Charges and bonding of MnAg2B12O21 in polymorph S3

It is one ordered structure, in space group P1.

Bader's analysis divides space at the surfaces across which the electron density has no gradient, so that each nucleus has a basin. The basins were found in the density of all electrons, rebuilt from the projector-augmented waves, with the weights of Yu and Trinkle in critic2. The smooth valence density was then added up in them, since a grid can't resolve the cusps at the nuclei.

The cell has 36 atoms, and these vectors in Å, which fix the axes x, y and z and all fractional coordinates: a₁ = (7.1366, -0.0846, -0.0294); a₂ = (3.0627, 6.8440, 0.0185); a₃ = (2.4972, 0.4870, 7.5707). The density is that of r²SCAN+rVV10 in VASP at 600 eV, on a 3×3×3 mesh of k-points, and is tabulated on a grid of 120×128×144 points. A Hubbard U − J of 1.6 eV on the d shell of Mn is added, as calculated in VASP for this composition, chosen within the range tried to match HSE06's moment, and the structure is kept as it was relaxed, without a U and with the relaxation's own spins. The spins are parallel, as in the relaxation, which need not be the lowest order.

```
       N       E                     dE             d eps       ncg     rms          rms(c)
DAV:   1     0.393195773296E+04    0.39320E+04   -0.11709E+05  9948   0.190E+03
DAV:   2     0.182035636730E+03   -0.37499E+04   -0.35012E+04 11592   0.102E+03
DAV:   3    -0.415175715781E+03   -0.59721E+03   -0.56857E+03 14720   0.380E+02
DAV:   4    -0.459933422803E+03   -0.44758E+02   -0.43450E+02 15440   0.125E+02
DAV:   5    -0.462362095135E+03   -0.24287E+01   -0.23491E+01 13576   0.236E+01
DAV:   6    -0.462635935424E+03   -0.27384E+00   -0.26848E+00 14952   0.942E+00    0.410E+01
DAV:   7    -0.353461614150E+03    0.10917E+03   -0.92591E+01 14152   0.814E+01    0.392E+01
DAV:   8    -0.349212169404E+03    0.42494E+01   -0.40808E+01 14808   0.908E+01    0.209E+01
DAV:   9    -0.344613470241E+03    0.45987E+01   -0.13976E+01 15048   0.308E+01    0.126E+01
DAV:  10    -0.343771558663E+03    0.84191E+00   -0.43203E+00 15148   0.273E+01    0.782E+00
DAV:  11    -0.343605276091E+03    0.16628E+00   -0.18145E+00 14200   0.227E+01    0.295E+00
DAV:  12    -0.343715012837E+03   -0.10974E+00   -0.64717E-01 15232   0.890E+00    0.192E+00
DAV:  13    -0.343696731786E+03    0.18281E-01   -0.19396E-01 14002   0.644E+00    0.754E-01
DAV:  14    -0.343703448608E+03   -0.67168E-02   -0.38691E-02 15080   0.249E+00    0.306E-01
DAV:  15    -0.343703816067E+03   -0.36746E-03   -0.42220E-03 14778   0.624E-01    0.240E-01
DAV:  16    -0.343704402936E+03   -0.58687E-03   -0.33156E-03 12988   0.362E-01    0.100E-01
DAV:  17    -0.343704454709E+03   -0.51773E-04   -0.35751E-04 15016   0.247E-01    0.765E-02
DAV:  18    -0.343704529073E+03   -0.74364E-04   -0.41833E-04 14526   0.345E-01    0.298E-02
DAV:  19    -0.343704529627E+03   -0.55452E-06   -0.30033E-05  7514   0.686E-02
   1 F= -.34370453E+03 E0= -.34370453E+03  d E =-.830237E-78  mag=     3.0000
```

This is critic2's table, with the atoms in order of atomic number. Volumes are in bohr³, each of 0.14818 Å³. The last column has the valence electrons in each basin, and the columns cp, ncp and mult, which label the sites, aren't used. Nor are Pop and Lap, the sums of the whole density and its Laplacian, which the cusps spoil.

```
* Integrated atomic properties
# Integrable properties 1 to 4
# Id   cp   ncp   Name  Z   mult     Volume            Pop             Lap          electrons
  1    1    1      B    5   --   1.09253545E+01  2.58102923E+00 -2.89099720E-03  5.88657781E-01
  2    2    2      B    5   --   1.05482624E+01  2.57886583E+00 -1.66595798E-01  5.87174125E-01
  3    3    3      B    5   --   8.10566935E+00  2.55950820E+00  1.18846611E-03  5.67447841E-01
  4    4    4      B    5   --   1.06698943E+01  2.58021049E+00 -8.41786586E-02  5.87369344E-01
  5    5    5      B    5   --   7.83136862E+00  2.54662780E+00  1.55982685E-01  5.53227192E-01
  6    6    6      B    5   --   1.10168441E+01  2.59249484E+00  6.35975642E-02  5.98247741E-01
  7    7    7      B    5   --   1.12036193E+01  2.58804801E+00  1.42434454E-01  5.94094383E-01
  8    8    8      B    5   --   1.08737041E+01  2.58478480E+00 -1.88347721E-02  5.90918421E-01
  9    9    9      B    5   --   1.07163226E+01  2.58343996E+00 -1.43061477E-01  5.88358728E-01
  10   10   10     B    5   --   1.09345507E+01  2.58682785E+00 -3.08015863E-02  5.95575013E-01
  11   11   11     B    5   --   1.05943380E+01  2.57441530E+00 -1.39411163E-01  5.76957236E-01
  12   12   12     B    5   --   7.86745096E+00  2.55300842E+00  4.63047587E-02  5.59152698E-01
  13   13   13     O    8   --   9.39634115E+01  9.35225191E+00 -2.43704051E-01  7.34437324E+00
  14   14   14     O    8   --   1.09311782E+02  9.64227064E+00  8.14635252E-02  7.61108223E+00
  15   15   15     O    8   --   9.20867277E+01  9.38751952E+00 -4.25029191E+00  7.36363624E+00
  16   16   16     O    8   --   9.64189889E+01  9.58940164E+00  1.76968053E-02  7.59149308E+00
  17   17   17     O    8   --   1.03515996E+02  9.60848724E+00  2.56886840E-01  7.61701133E+00
  18   18   18     O    8   --   9.64700117E+01  9.61362054E+00 -9.89241975E+00  7.59747514E+00
  19   19   19     O    8   --   1.07574130E+02  9.57050150E+00 -8.09446337E-02  7.57772409E+00
  20   20   20     O    8   --   8.09195105E+01  9.50991076E+00  5.24543545E-01  7.49670887E+00
  21   21   21     O    8   --   1.04244581E+02  9.59555184E+00 -3.58898726E+00  7.60507635E+00
  22   22   22     O    8   --   9.66276926E+01  9.58971169E+00 -4.80320444E-02  7.58884685E+00
  23   23   23     O    8   --   8.04966705E+01  9.48983690E+00 -6.92900024E-01  7.49239457E+00
  24   24   24     O    8   --   9.76149783E+01  9.60888723E+00  6.14444670E-01  7.60842358E+00
  25   25   25     O    8   --   1.05375346E+02  9.64158398E+00 -1.40587224E+00  7.62528980E+00
  26   26   26     O    8   --   1.05723335E+02  9.74350294E+00  6.67720945E-01  7.63392563E+00
  27   27   27     O    8   --   1.02992009E+02  9.59184999E+00 -8.87010619E+00  7.59827032E+00
  28   28   28     O    8   --   9.02771778E+01  9.36731998E+00  9.83791632E-02  7.32822156E+00
  29   29   29     O    8   --   8.68017743E+01  9.46289805E+00  1.02274300E+00  7.47193756E+00
  30   30   30     O    8   --   9.98344150E+01  9.60589285E+00 -9.81296009E-02  7.60324959E+00
  31   31   31     O    8   --   1.17085659E+02  9.59250635E+00  1.38287527E-01  7.60677124E+00
  32   32   32     O    8   --   8.87317398E+01  9.60206355E+00  6.77972246E-01  7.59905065E+00
  33   33   33     O    8   --   1.03627989E+02  9.59202284E+00 -6.21822107E-02  7.60287767E+00
  34   34   34     Mn   25  --   4.49370863E+01  2.35910877E+01  8.44411659E-01  1.29487058E+01
  35   35   35     Ag   47  --   1.37611309E+02  6.46482103E+01  2.34938814E+01  1.82432309E+01
  36   36   36     Ag   47  --   1.47732102E+02  4.48146412E+01  9.71405143E-01  1.82570428E+01
------------------------------------------------------------------------------------------------
  Sum                            2.51126180E+03  3.64720792E+02  1.56212820E-11  2.15000000E+02
```

critic2 took 5.6 s, reading the grids included, with 16 threads (Intel(R) Xeon(R) Processor).

The basins hold 215.000 of the cell's 215 valence electrons, and fill 372.13 of its 372.13 Å³. An atom's charge is the valence count that the calculation gives it, less the electrons N in its basin. Its radius is that of a sphere of the basin's volume.

The moments are sums of VASP's spin density in soft-edged spheres round the atoms, as large as can be without overlapping (radii Mn 0.82 Å). They miss the spin between the spheres, so they can lie below VASP's projected moments.

| Site | Atoms | Fractional position | Valence | N | Charge (e) | Volume (Å³) | Radius (Å) | Moment in a sphere (μB) |
| --- | --- | --- | --- | --- | --- | --- | --- | --- |
| Mn | 1 | 0.134 0.724 0.471 | 15 | 12.949 | +2.051 | 6.66 | 1.17 | +2.49 |
| Ag1 | 1 | 0.275 0.446 0.847 | 19 | 18.243 | +0.757 | 20.39 | 1.69 | 0.00 |
| Ag2 | 1 | 0.812 0.086 0.169 | 19 | 18.257 | +0.743 | 21.89 | 1.74 | 0.00 |
| B1 | 1 | 0.490 0.358 0.457 | 3 | 0.589 | +2.411 | 1.62 | 0.73 | 0.00 |
| B2 | 1 | 0.795 0.069 0.565 | 3 | 0.587 | +2.413 | 1.56 | 0.72 | 0.00 |
| B3 | 1 | 0.395 0.559 0.199 | 3 | 0.567 | +2.433 | 1.20 | 0.66 | 0.00 |
| B4 | 1 | 0.634 0.545 0.907 | 3 | 0.587 | +2.413 | 1.58 | 0.72 | 0.00 |
| B5 | 1 | 0.494 0.852 0.288 | 3 | 0.553 | +2.447 | 1.16 | 0.65 | 0.00 |
| B6 | 1 | 0.391 0.852 0.608 | 3 | 0.598 | +2.402 | 1.63 | 0.73 | 0.00 |
| B7 | 1 | 0.266 0.010 0.877 | 3 | 0.594 | +2.406 | 1.66 | 0.73 | 0.00 |
| B8 | 1 | 0.264 0.148 0.154 | 3 | 0.591 | +2.409 | 1.61 | 0.73 | 0.00 |
| B9 | 1 | 0.060 0.446 0.307 | 3 | 0.588 | +2.412 | 1.59 | 0.72 | 0.00 |
| B10 | 1 | 0.839 0.533 0.602 | 3 | 0.596 | +2.404 | 1.62 | 0.73 | 0.00 |
| B11 | 1 | 0.808 0.726 0.009 | 3 | 0.577 | +2.423 | 1.57 | 0.72 | 0.00 |
| B12 | 1 | 0.002 0.931 0.793 | 3 | 0.559 | +2.441 | 1.17 | 0.65 | 0.00 |
| O1 | 1 | 0.941 0.968 0.421 | 6 | 7.344 | -1.344 | 13.92 | 1.49 | +0.01 |
| O2 | 1 | 0.824 0.046 0.729 | 6 | 7.611 | -1.611 | 16.20 | 1.57 | 0.00 |
| O3 | 1 | 0.319 0.491 0.556 | 6 | 7.364 | -1.364 | 13.65 | 1.48 | -0.01 |
| O4 | 1 | 0.531 0.384 0.275 | 6 | 7.591 | -1.591 | 14.29 | 1.51 | 0.00 |
| O5 | 1 | 0.604 0.200 0.543 | 6 | 7.617 | -1.617 | 15.34 | 1.54 | -0.01 |
| O6 | 1 | 0.439 0.556 0.014 | 6 | 7.598 | -1.598 | 14.30 | 1.51 | 0.00 |
| O7 | 1 | 0.060 0.048 0.885 | 6 | 7.578 | -1.578 | 15.94 | 1.56 | 0.00 |
| O8 | 1 | 0.190 0.850 0.632 | 6 | 7.497 | -1.497 | 11.99 | 1.42 | -0.01 |
| O9 | 1 | 0.428 0.909 0.744 | 6 | 7.605 | -1.605 | 15.45 | 1.54 | 0.00 |
| O10 | 1 | 0.688 0.829 0.152 | 6 | 7.589 | -1.589 | 14.32 | 1.51 | 0.00 |
| O11 | 1 | 0.368 0.739 0.270 | 6 | 7.492 | -1.492 | 11.93 | 1.42 | 0.00 |
| O12 | 1 | 0.543 0.800 0.458 | 6 | 7.608 | -1.608 | 14.47 | 1.51 | 0.00 |
| O13 | 1 | 0.326 0.070 0.995 | 6 | 7.625 | -1.625 | 15.61 | 1.55 | 0.00 |
| O14 | 1 | 0.775 0.571 0.972 | 6 | 7.634 | -1.634 | 15.67 | 1.55 | 0.00 |
| O15 | 1 | 0.681 0.496 0.738 | 6 | 7.598 | -1.598 | 15.26 | 1.54 | 0.00 |
| O16 | 1 | 0.917 0.662 0.619 | 6 | 7.328 | -1.328 | 13.38 | 1.47 | +0.03 |
| O17 | 1 | 0.155 0.581 0.286 | 6 | 7.472 | -1.472 | 12.86 | 1.45 | -0.01 |
| O18 | 1 | 0.119 0.337 0.166 | 6 | 7.603 | -1.603 | 14.79 | 1.52 | 0.00 |
| O19 | 1 | 0.911 0.427 0.454 | 6 | 7.607 | -1.607 | 17.35 | 1.61 | 0.00 |
| O20 | 1 | 0.983 0.763 0.909 | 6 | 7.599 | -1.599 | 13.15 | 1.46 | 0.00 |
| O21 | 1 | 0.352 0.057 0.287 | 6 | 7.603 | -1.603 | 15.36 | 1.54 | 0.00 |

For an error bar the charges were found again in r²SCAN+U with lighter settings: 500 eV, a 2×2×2 mesh, a grid of 100×108×120 points and no rVV10.

```
* Integrated atomic properties
# Integrable properties 1 to 4
# Id   cp   ncp   Name  Z   mult     Volume            Pop             Lap          electrons
  1    1    1      B    5   --   1.11490112E+01  2.59170454E+00  1.23734439E-01  5.99250912E-01
  2    2    2      B    5   --   1.07174778E+01  2.58484898E+00  2.95331654E-01  5.96758070E-01
  3    3    3      B    5   --   8.20557724E+00  2.56512607E+00  2.35946007E-01  5.74325949E-01
  4    4    4      B    5   --   1.08233042E+01  2.59109705E+00  3.78752514E-01  5.96461832E-01
  5    5    5      B    5   --   7.93405986E+00  2.55188772E+00  1.33913123E-02  5.60421736E-01
  6    6    6      B    5   --   1.11720353E+01  2.62431496E+00 -5.88934907E-01  6.08687025E-01
  7    7    7      B    5   --   1.13869597E+01  2.59605306E+00 -1.91523060E-01  6.04035154E-01
  8    8    8      B    5   --   1.10848130E+01  2.59130332E+00  3.30653088E-01  6.01497131E-01
  9    9    9      B    5   --   1.09240853E+01  2.60961395E+00  3.36466576E-01  5.99051089E-01
  10   10   10     B    5   --   1.11487188E+01  2.59806659E+00  1.94765350E-01  6.06306411E-01
  11   11   11     B    5   --   1.08094736E+01  2.58079783E+00  1.92799952E-01  5.87559789E-01
  12   12   12     B    5   --   7.96013662E+00  2.55925028E+00 -5.34556836E-02  5.66079719E-01
  13   13   13     O    8   --   9.39722435E+01  9.31188650E+00  8.62026419E-02  7.34018303E+00
  14   14   14     O    8   --   1.09148643E+02  9.58518117E+00 -4.17460907E-01  7.60488648E+00
  15   15   15     O    8   --   9.18384556E+01  9.40017911E+00  6.10690569E-01  7.35920272E+00
  16   16   16     O    8   --   9.62834257E+01  9.58351728E+00  1.02227417E-03  7.58650842E+00
  17   17   17     O    8   --   1.03490878E+02  9.60026736E+00 -4.39438957E-02  7.61144519E+00
  18   18   18     O    8   --   9.63302333E+01  9.60620106E+00  2.54361968E-01  7.59190285E+00
  19   19   19     O    8   --   1.07699424E+02  9.59993826E+00  4.92374198E-01  7.57372956E+00
  20   20   20     O    8   --   8.07212773E+01  9.56037587E+00  6.96740203E-01  7.49147481E+00
  21   21   21     O    8   --   1.04012019E+02  9.62587669E+00 -3.74278860E-01  7.59830838E+00
  22   22   22     O    8   --   9.65084524E+01  9.56300545E+00  5.24487983E-01  7.58310636E+00
  23   23   23     O    8   --   8.04471119E+01  9.48210980E+00  7.89686765E-02  7.48907812E+00
  24   24   24     O    8   --   9.74591457E+01  9.58861717E+00 -5.55352395E-01  7.60165007E+00
  25   25   25     O    8   --   1.05282704E+02  9.58095618E+00  1.11301427E+00  7.61911900E+00
  26   26   26     O    8   --   1.05647910E+02  9.59490620E+00 -4.05362924E-01  7.62836553E+00
  27   27   27     O    8   --   1.02983526E+02  9.56132175E+00 -4.93277849E-01  7.59196648E+00
  28   28   28     O    8   --   9.01436678E+01  9.29519609E+00 -3.59824239E-01  7.32140951E+00
  29   29   29     O    8   --   8.67316092E+01  9.43210336E+00 -3.04884761E-01  7.46699693E+00
  30   30   30     O    8   --   9.98722272E+01  9.60525034E+00  4.12113964E-02  7.59704461E+00
  31   31   31     O    8   --   1.16881754E+02  9.60334071E+00  1.75246316E-01  7.59909885E+00
  32   32   32     O    8   --   8.86409675E+01  9.57941485E+00  2.12688113E-01  7.59346331E+00
  33   33   33     O    8   --   1.03705656E+02  9.58244836E+00  2.96853803E-01  7.59729857E+00
  34   34   34     Mn   25  --   4.50743402E+01  2.19576294E+01  1.66882383E-01  1.29582967E+01
  35   35   35     Ag   47  --   1.37501861E+02  4.45598413E+01 -9.42440529E-02  1.82411305E+01
  36   36   36     Ag   47  --   1.47568616E+02  4.46387463E+01 -2.97004215E+00  1.82539004E+01
------------------------------------------------------------------------------------------------
  Sum                            2.51126180E+03  3.42542375E+02  5.32907052E-15  2.15000001E+02
```

critic2 took 4.8 s, reading the grids included, with 16 threads (AMD EPYC).

Then they were found with those settings in the hybrid HSE06, with no U.

```
       N       E                     dE             d eps       ncg     rms          rms(c)
DAV:   1    -0.328217788787E+03   -0.32822E+03   -0.27908E+00  6140   0.180E+01    0.150E+00
DAV:   2    -0.328212267755E+03    0.55210E-02   -0.24591E-01  7124   0.993E+00    0.951E-01
DAV:   3    -0.328208381204E+03    0.38866E-02   -0.57030E-02  7148   0.385E+00    0.633E-01
DAV:   4    -0.328205706750E+03    0.26745E-02   -0.15625E-02  6792   0.148E+00    0.357E-01
DAV:   5    -0.328205027590E+03    0.67916E-03   -0.15326E-03  2780   0.890E-01    0.242E-01
DAV:   6    -0.328204878413E+03    0.14918E-03   -0.30537E-03  3504   0.639E-01    0.175E-01
DAV:   7    -0.328204857344E+03    0.21068E-04   -0.19554E-03  2952   0.392E-01    0.125E-01
DAV:   8    -0.328204826016E+03    0.31328E-04   -0.64680E-04  2264   0.357E-01    0.936E-02
DAV:   9    -0.328204799870E+03    0.26146E-04   -0.36211E-04  2076   0.289E-01    0.703E-02
DAV:  10    -0.328204794706E+03    0.51640E-05   -0.29917E-04  2048   0.288E-01    0.526E-02
DAV:  11    -0.328204805852E+03   -0.11146E-04   -0.27389E-04  2072   0.244E-01    0.400E-02
DAV:  12    -0.328204821657E+03   -0.15804E-04   -0.22088E-04  2048   0.269E-01    0.302E-02
DAV:  13    -0.328204839905E+03   -0.18249E-04   -0.20178E-04  2052   0.211E-01    0.232E-02
DAV:  14    -0.328204857447E+03   -0.17542E-04   -0.16769E-04  2048   0.237E-01
   1 F= -.32820486E+03 E0= -.32820486E+03  d E =-.182885E-52  mag=     3.0000
```

```
* Integrated atomic properties
# Integrable properties 1 to 4
# Id   cp   ncp   Name  Z   mult     Volume            Pop             Lap          electrons
  1    1    1      B    5   --   1.14025808E+01  2.60642266E+00  1.25366998E-01  6.13929226E-01
  2    2    2      B    5   --   1.09515871E+01  2.59961410E+00  2.91132215E-01  6.11478249E-01
  3    3    3      B    5   --   8.42551791E+00  2.58331078E+00  2.33430889E-01  5.92435933E-01
  4    4    4      B    5   --   1.10872633E+01  2.60627274E+00  3.80878997E-01  6.11564425E-01
  5    5    5      B    5   --   8.16902190E+00  2.57205838E+00  5.04485081E-03  5.80474203E-01
  6    6    6      B    5   --   1.13983880E+01  2.63847139E+00 -5.91733985E-01  6.22737033E-01
  7    7    7      B    5   --   1.16534668E+01  2.61149883E+00 -1.92628176E-01  6.19413352E-01
  8    8    8      B    5   --   1.13498156E+01  2.60666622E+00  3.39748701E-01  6.16785630E-01
  9    9    9      B    5   --   1.11617666E+01  2.62374038E+00  3.29021880E-01  6.13058505E-01
  10   10   10     B    5   --   1.14060903E+01  2.61295557E+00  1.95758019E-01  6.21097091E-01
  11   11   11     B    5   --   1.10660447E+01  2.59581019E+00  1.94101777E-01  6.02498050E-01
  12   12   12     B    5   --   8.19470662E+00  2.57882647E+00 -5.88898410E-02  5.85562998E-01
  13   13   13     O    8   --   9.39535530E+01  9.31210013E+00  8.62371197E-02  7.34030128E+00
  14   14   14     O    8   --   1.09186220E+02  9.57710671E+00 -4.01697377E-01  7.59695862E+00
  15   15   15     O    8   --   9.18495978E+01  9.40012190E+00  6.01512658E-01  7.35911127E+00
  16   16   16     O    8   --   9.62712793E+01  9.57784515E+00  2.20254164E-04  7.58081207E+00
  17   17   17     O    8   --   1.03493175E+02  9.59506312E+00 -2.56423164E-02  7.60629320E+00
  18   18   18     O    8   --   9.63716532E+01  9.59892436E+00  3.74569265E-01  7.58462184E+00
  19   19   19     O    8   --   1.07908481E+02  9.59421240E+00  4.52668781E-01  7.56801603E+00
  20   20   20     O    8   --   8.05214125E+01  9.55315459E+00  7.03771688E-01  7.48423661E+00
  21   21   21     O    8   --   1.03948491E+02  9.61753789E+00 -3.92983503E-01  7.58992121E+00
  22   22   22     O    8   --   9.64508667E+01  9.55683511E+00  4.98870417E-01  7.57681886E+00
  23   23   23     O    8   --   8.02996622E+01  9.47595193E+00  7.81115426E-02  7.48299177E+00
  24   24   24     O    8   --   9.73399470E+01  9.57945151E+00 -5.27405887E-01  7.59236201E+00
  25   25   25     O    8   --   1.05297901E+02  9.57178836E+00  1.09684237E+00  7.61003591E+00
  26   26   26     O    8   --   1.05660407E+02  9.58653893E+00 -4.12119810E-01  7.61997926E+00
  27   27   27     O    8   --   1.02951671E+02  9.55417953E+00 -4.09097174E-01  7.58486484E+00
  28   28   28     O    8   --   8.99527598E+01  9.28983322E+00 -3.60763662E-01  7.31595019E+00
  29   29   29     O    8   --   8.66049323E+01  9.42435124E+00 -2.98762131E-01  7.45930772E+00
  30   30   30     O    8   --   9.98627554E+01  9.59785898E+00  2.99902950E-02  7.58970269E+00
  31   31   31     O    8   --   1.16944315E+02  9.59377833E+00  1.52771201E-01  7.58953681E+00
  32   32   32     O    8   --   8.85612144E+01  9.57297827E+00  2.25774214E-01  7.58687931E+00
  33   33   33     O    8   --   1.03705546E+02  9.57376510E+00  3.90729054E-01  7.58850185E+00
  34   34   34     Mn   25  --   4.50674041E+01  2.19288711E+01  1.64815408E-01  1.29292357E+01
  35   35   35     Ag   47  --   1.36428453E+02  4.45488459E+01 -2.90588399E-01  1.82308820E+01
  36   36   36     Ag   47  --   1.46363852E+02  4.46257343E+01 -2.98905633E+00  1.82416454E+01
------------------------------------------------------------------------------------------------
  Sum                            2.51126180E+03  3.42542476E+02 -1.13198340E-12  2.15000001E+02
```

The error bar is the root of the sum of the squares of the two changes in each element's mean. It covers the settings and the choice between these two functionals, and not the choice of how to divide space.

| Element | First run (e) | Lighter settings (e) | HSE06 (e) | ± |
| --- | --- | --- | --- | --- |
| Mn | +2.051 | +2.042 | +2.071 | 0.031 |
| Ag | +0.750 | +0.752 | +0.764 | 0.012 |
| B | +2.418 | +2.408 | +2.392 | 0.018 |
| O | -1.551 | -1.545 | -1.538 | 0.009 |

Hirshfeld's rule divides space otherwise. It shares the density at each point among the atoms in proportion to their free, neutral densities, and usually gives smaller charges. Here it was applied to the smooth valence density of the first run.

```
* Integrated atomic properties
# Integrable properties 1 to 4
# Id   cp   ncp   Name  Z   mult     Volume            Pop             Lap          electrons
  1    1    1      B    5   --   8.00099832E+01  4.71951660E+00  4.23102781E+00  2.75007310E+00
  2    2    2      B    5   --   7.85104467E+01  4.70866543E+00  4.35241954E+00  2.73910886E+00
  3    3    3      B    5   --   6.11911538E+01  4.73841539E+00  4.67693478E+00  2.76551576E+00
  4    4    4      B    5   --   7.74446814E+01  4.68962140E+00  4.24317397E+00  2.71842840E+00
  5    5    5      B    5   --   6.23216947E+01  4.74907613E+00  4.77037791E+00  2.77436301E+00
  6    6    6      B    5   --   7.35775665E+01  4.69757461E+00  4.19369178E+00  2.72556671E+00
  7    7    7      B    5   --   8.30269989E+01  4.70164160E+00  4.17969626E+00  2.72971788E+00
  8    8    8      B    5   --   7.72774811E+01  4.70694911E+00  4.22098561E+00  2.73527978E+00
  9    9    9      B    5   --   7.94762341E+01  4.66773202E+00  4.17299825E+00  2.69460776E+00
  10   10   10     B    5   --   7.97611148E+01  4.69515261E+00  4.25875429E+00  2.72600872E+00
  11   11   11     B    5   --   7.67817937E+01  4.69864864E+00  4.27674519E+00  2.72321824E+00
  12   12   12     B    5   --   6.41007627E+01  4.74965118E+00  4.74206006E+00  2.77455693E+00
  13   13   13     O    8   --   5.71960290E+01  8.27480353E+00 -2.35648880E+00  6.26314703E+00
  14   14   14     O    8   --   6.35443714E+01  8.27544235E+00 -2.77868596E+00  6.23112713E+00
  15   15   15     O    8   --   5.38303385E+01  8.28481566E+00 -2.40213407E+00  6.25606704E+00
  16   16   16     O    8   --   5.59182552E+01  8.22791220E+00 -2.83145043E+00  6.21845780E+00
  17   17   17     O    8   --   5.86744070E+01  8.21021397E+00 -2.87269259E+00  6.20364374E+00
  18   18   18     O    8   --   5.52455019E+01  8.24031579E+00 -2.84406762E+00  6.21168015E+00
  19   19   19     O    8   --   5.97094218E+01  8.22139612E+00 -2.79210823E+00  6.21715936E+00
  20   20   20     O    8   --   4.72122408E+01  8.18082555E+00 -2.97217825E+00  6.16031984E+00
  21   21   21     O    8   --   5.89571594E+01  8.19804528E+00 -2.83469772E+00  6.19341086E+00
  22   22   22     O    8   --   5.48990729E+01  8.22436796E+00 -2.85912289E+00  6.21094486E+00
  23   23   23     O    8   --   4.86511678E+01  8.19586528E+00 -2.92708336E+00  6.19239092E+00
  24   24   24     O    8   --   5.74766857E+01  8.23767520E+00 -2.82775712E+00  6.22420239E+00
  25   25   25     O    8   --   5.85286811E+01  8.22586537E+00 -2.89723817E+00  6.19474410E+00
  26   26   26     O    8   --   5.93677517E+01  8.33481901E+00 -2.89530617E+00  6.21071643E+00
  27   27   27     O    8   --   5.92811921E+01  8.20506598E+00 -2.82750373E+00  6.19764583E+00
  28   28   28     O    8   --   5.54119653E+01  8.28456528E+00 -2.32670099E+00  6.24078822E+00
  29   29   29     O    8   --   5.08567941E+01  8.15957936E+00 -2.88133289E+00  6.16174163E+00
  30   30   30     O    8   --   5.72703689E+01  8.21261823E+00 -2.86642904E+00  6.19637928E+00
  31   31   31     O    8   --   6.34902638E+01  8.18831185E+00 -2.84148507E+00  6.18824669E+00
  32   32   32     O    8   --   5.29859492E+01  8.24912338E+00 -2.84771022E+00  6.23390650E+00
  33   33   33     O    8   --   5.95505667E+01  8.23617423E+00 -2.79903229E+00  6.23441420E+00
  34   34   34     Mn   25  --   9.99526518E+01  2.51531664E+01  3.99361764E+00  1.44892508E+01
  35   35   35     Ag   47  --   1.60746874E+02  6.50150431E+01  1.12515062E+00  1.86093617E+01
  36   36   36     Ag   47  --   1.69024178E+02  4.51621360E+01  1.04357188E+00  1.86038080E+01
------------------------------------------------------------------------------------------------
  Sum                            2.51126180E+03  3.64720792E+02 -1.33016043E-10  2.15000000E+02
```

critic2 took 13.0 s, reading the grids included, with 16 threads (Intel(R) Xeon(R) Processor).

| Element | Valence | Mean N | Hirshfeld charge (e) | Bader charge (e) |
| --- | --- | --- | --- | --- |
| Mn | 15 | 14.489 | +0.511 | +2.051 |
| Ag | 19 | 18.607 | +0.393 | +0.750 |
| B | 3 | 2.738 | +0.262 | +2.418 |
| O | 6 | 6.211 | -0.211 | -1.551 |

The nominal charges are oxidation states that were assumed with the composition, and not calculated, so they need not be this structure's. Against them the mean Bader charges are Mn +2.05 for +2 (103%), Ag +0.75 for +2 (37%), B +2.42 for +3 (81%) and O -1.55 for -2 (78%).

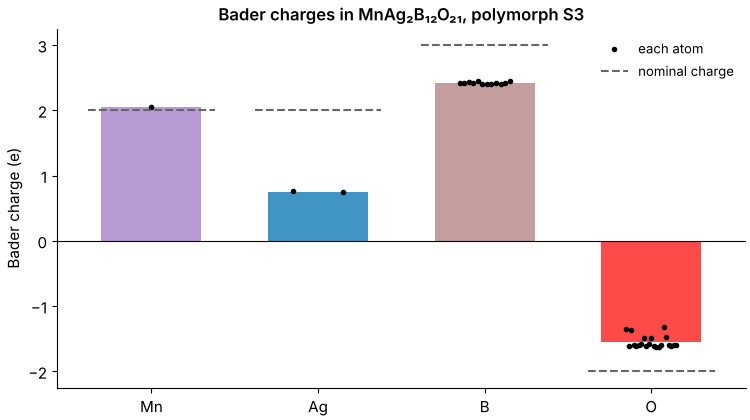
The Bader charge of each atom (dots) and each element's mean (bars), with the assumed nominal charges (dashed).

Neighbours are pairs with no third atom in the sphere that they span, and within 1.2 times either atom's nearest distance, with each distance scaled by the two covalent radii. A contact with under a fifth of the density of the densest one between the same elements is left out, as is one whose line dips twice. Along each pair's straight line the density of all electrons was interpolated, and its least value found. That lies close to the bond critical point of an unbent bond. It is low where closed shells touch, and higher where electrons are shared. Its place divides the distance into two radii.

| Pair | Distance (Å) | In the cell | Least density (e/Å³) | First radius (Å) | Second radius (Å) |
| --- | --- | --- | --- | --- | --- |
| B6–O12 | 1.336 | 1 | 1.572 | 0.44 | 0.90 |
| B8–O21 | 1.336 | 1 | 1.570 | 0.44 | 0.90 |
| B10–O16 | 1.341 | 1 | 1.520 | 0.44 | 0.90 |
| B1–O5 | 1.345 | 1 | 1.444 | 0.44 | 0.90 |
| B9–O19 | 1.349 | 1 | 1.505 | 0.45 | 0.90 |
| B11–O10 | 1.353 | 1 | 1.448 | 0.45 | 0.91 |
| B2–O2 | 1.356 | 1 | 1.455 | 0.45 | 0.91 |
| B4–O14 | 1.356 | 1 | 1.427 | 0.45 | 0.91 |
| B7–O13 | 1.356 | 1 | 1.405 | 0.45 | 0.91 |
| B1–O3 | 1.359 | 1 | 1.464 | 0.45 | 0.91 |
| B7–O7 | 1.360 | 1 | 1.463 | 0.45 | 0.91 |
| B11–O20 | 1.360 | 1 | 1.452 | 0.45 | 0.91 |
| B8–O13 | 1.366 | 1 | 1.376 | 0.45 | 0.92 |
| B6–O9 | 1.367 | 1 | 1.434 | 0.45 | 0.92 |
| B2–O5 | 1.370 | 1 | 1.342 | 0.45 | 0.92 |
| B4–O15 | 1.371 | 1 | 1.420 | 0.45 | 0.92 |
| B4–O6 | 1.371 | 1 | 1.414 | 0.45 | 0.92 |
| B9–O18 | 1.371 | 1 | 1.421 | 0.45 | 0.92 |
| B7–O9 | 1.374 | 1 | 1.405 | 0.45 | 0.92 |
| B11–O14 | 1.375 | 1 | 1.349 | 0.45 | 0.92 |
| B1–O4 | 1.379 | 1 | 1.391 | 0.46 | 0.92 |
| B10–O15 | 1.379 | 1 | 1.383 | 0.46 | 0.92 |
| B2–O1 | 1.385 | 1 | 1.381 | 0.46 | 0.93 |
| B8–O18 | 1.385 | 1 | 1.325 | 0.46 | 0.93 |
| B9–O17 | 1.387 | 1 | 1.344 | 0.46 | 0.93 |
| B10–O19 | 1.393 | 1 | 1.327 | 0.46 | 0.93 |
| B6–O8 | 1.397 | 1 | 1.294 | 0.46 | 0.94 |
| B12–O2 | 1.414 | 1 | 1.275 | 0.47 | 0.95 |
| B3–O6 | 1.420 | 1 | 1.263 | 0.47 | 0.95 |
| B5–O10 | 1.443 | 1 | 1.144 | 0.46 | 0.98 |
| B12–O20 | 1.444 | 1 | 1.147 | 0.46 | 0.98 |
| B3–O4 | 1.448 | 1 | 1.187 | 0.46 | 0.98 |
| B5–O12 | 1.450 | 1 | 1.151 | 0.46 | 0.99 |
| B5–O21 | 1.469 | 1 | 1.107 | 0.47 | 1.00 |
| B3–O11 | 1.476 | 1 | 1.075 | 0.47 | 1.00 |
| B12–O7 | 1.485 | 1 | 1.059 | 0.48 | 1.01 |
| B5–O11 | 1.512 | 1 | 0.945 | 0.48 | 1.03 |
| B12–O8 | 1.546 | 1 | 0.875 | 0.49 | 1.05 |
| B3–O17 | 1.591 | 1 | 0.781 | 0.51 | 1.08 |
| Mn–O16 | 1.801 | 1 | 1.004 | 0.90 | 0.90 |
| Mn–O1 | 1.864 | 1 | 0.862 | 0.91 | 0.95 |
| Mn–O3 | 1.883 | 1 | 0.811 | 0.92 | 0.96 |
| Mn–O17 | 1.920 | 1 | 0.720 | 0.94 | 0.98 |
| Mn–O8 | 1.942 | 1 | 0.675 | 0.95 | 0.99 |
| Mn–O11 | 1.954 | 1 | 0.676 | 0.96 | 1.00 |
| Ag1–O3 | 2.228 | 1 | 0.429 | 1.16 | 1.07 |
| Ag2–O1 | 2.350 | 1 | 0.326 | 1.22 | 1.13 |
| Ag2–O7 | 2.387 | 1 | 0.300 | 1.24 | 1.15 |
| Ag2–O4 | 2.414 | 1 | 0.277 | 1.26 | 1.16 |
| Ag1–O6 | 2.435 | 1 | 0.265 | 1.27 | 1.17 |
| Ag2–O10 | 2.458 | 1 | 0.260 | 1.28 | 1.18 |
| Ag1–O20 | 2.469 | 1 | 0.253 | 1.28 | 1.19 |
| Ag1–O18 | 2.566 | 1 | 0.200 | 1.33 | 1.23 |

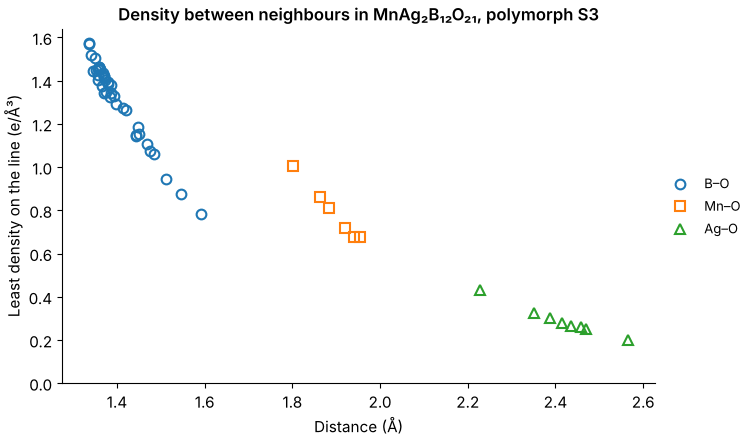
The least electron density on the straight line between each pair of neighbours, against their distance.

This is the density in e/Å³ along the densest contact of each pair of elements, against the share of the way from the first atom to the second.

| Share | B–O, 1.34 Å | Mn–O, 1.80 Å | Ag–O, 2.23 Å |
| --- | --- | --- | --- |
| 0.15 | 13.1 | 22 | 22.7 |
| 0.20 | 4.71 | 15.3 | 14.5 |
| 0.25 | 2.27 | 9.25 | 8.31 |
| 0.30 | 1.64 | 4.98 | 4.15 |
| 0.35 | 1.59 | 2.66 | 2.02 |
| 0.40 | 1.74 | 1.56 | 1.03 |
| 0.45 | 1.99 | 1.11 | 0.599 |
| 0.50 | 2.32 | 1 | 0.443 |
| 0.55 | 2.75 | 1.12 | 0.448 |
| 0.60 | 3.3 | 1.42 | 0.583 |
| 0.65 | 4.01 | 1.93 | 0.882 |
| 0.70 | 4.89 | 2.7 | 1.44 |
| 0.75 | 5.89 | 3.81 | 2.39 |
| 0.80 | 7.29 | 5.22 | 3.92 |
| 0.85 | 12.2 | 7.08 | 6.02 |

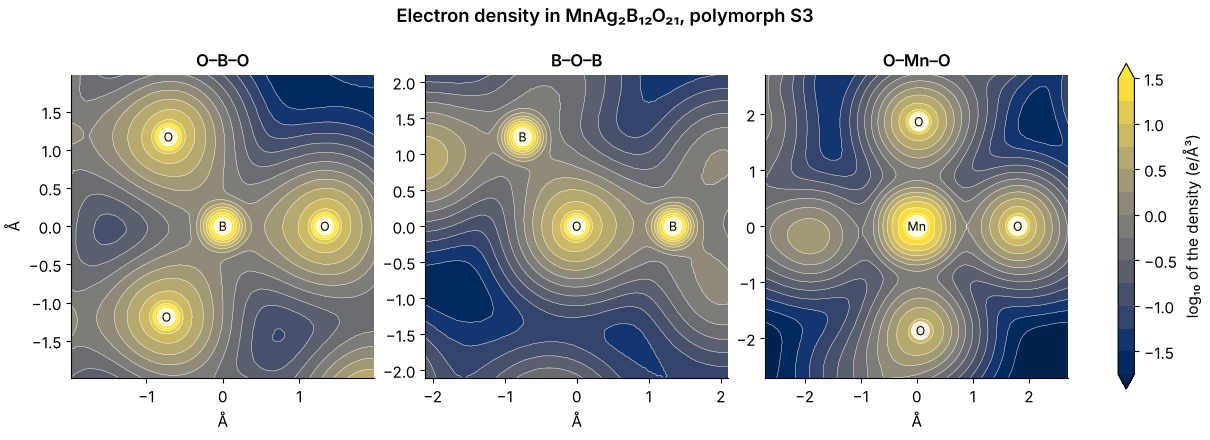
The density of all electrons in planes through O–B–O, B–O–B and O–Mn–O, with contours a quarter of a decade apart. Atoms within 0.35 Å of a plane are labelled.

The electron localisation function, ELF, is near 1 where electrons pair, 0.5 in a uniform gas, and near 0 between closed shells. It was found from the smooth valence orbitals, as the mean of the two spins', on a grid of 48×48×48 points, so it is only qualitative near a nucleus, and means nothing inside the cores. These are its values along the same lines.

| Share | B–O | Mn–O | Ag–O |
| --- | --- | --- | --- |
| 0.25 | 0.50 | 0.65 | 0.62 |
| 0.30 | 0.71 | 0.56 | 0.56 |
| 0.35 | 0.83 | 0.40 | 0.44 |
| 0.40 | 0.87 | 0.24 | 0.27 |
| 0.45 | 0.89 | 0.19 | 0.14 |
| 0.50 | 0.89 | 0.28 | 0.09 |
| 0.55 | 0.88 | 0.51 | 0.17 |
| 0.60 | 0.86 | 0.74 | 0.45 |
| 0.65 | 0.82 | 0.83 | 0.72 |
| 0.70 | 0.75 | 0.83 | 0.85 |
| 0.75 | 0.64 | 0.79 | 0.87 |

| Pair | Mean ELF where the density is least |
| --- | --- |
| B–O | 0.73 |
| Mn–O | 0.23 |
| Ag–O | 0.08 |

Only the outer shell of B counts in this ELF, which raises it beside that element even where a bond is ionic. A high value there doesn't show covalent bonding.

Its maxima above 0.6 that lie over 0.45 Å from every nucleus mark bonding pairs, lone pairs, or the closed outer shell of an anion or a cation. One this close to a heavy atom can lie inside its core. In a void with almost no density the function is unreliable. Those over 0.5 Å beyond the nearest atom's covalent radius aren't listed. This is the highest beside each site.

| Nearest site | ELF | Fractional position | Distance (Å) | Next nearest | Its distance (Å) |
| --- | --- | --- | --- | --- | --- |
| O9 | 0.90 | 0.521 0.896 0.729 | 0.61 | B6 | 1.68 |
| O19 | 0.90 | 0.854 0.375 0.458 | 0.65 | B10 | 1.75 |
| O6 | 0.90 | 0.417 0.562 0.104 | 0.70 | B3 | 0.72 |
| O15 | 0.90 | 0.625 0.458 0.729 | 0.60 | B4 | 1.69 |
| O21 | 0.90 | 0.312 0.104 0.354 | 0.63 | B8 | 1.69 |
| O2 | 0.90 | 0.917 0.979 0.750 | 0.70 | B12 | 0.73 |
| O12 | 0.90 | 0.625 0.812 0.458 | 0.63 | B6 | 1.67 |
| O7 | 0.89 | 0.042 0.000 0.833 | 0.67 | B12 | 0.83 |
| O10 | 0.89 | 0.583 0.833 0.208 | 0.74 | B5 | 0.74 |
| B9 | 0.89 | 0.104 0.375 0.250 | 0.68 | O18 | 0.74 |
| O17 | 0.89 | 0.104 0.521 0.292 | 0.67 | B9 | 0.72 |
| B4 | 0.89 | 0.542 0.542 0.958 | 0.67 | O6 | 0.71 |
| O13 | 0.89 | 0.417 0.021 0.979 | 0.59 | B7 | 1.57 |
| O20 | 0.89 | 0.896 0.750 0.958 | 0.66 | B11 | 0.70 |
| O11 | 0.89 | 0.312 0.792 0.229 | 0.57 | B3 | 1.64 |
| B3 | 0.89 | 0.458 0.479 0.250 | 0.73 | O4 | 0.73 |
| O16 | 0.89 | 0.875 0.729 0.667 | 0.61 | B10 | 1.78 |
| B8 | 0.89 | 0.271 0.104 0.083 | 0.68 | O13 | 0.73 |
| O4 | 0.89 | 0.604 0.333 0.229 | 0.57 | B1 | 1.76 |
| O8 | 0.89 | 0.104 0.896 0.708 | 0.74 | B12 | 0.82 |
| O14 | 0.89 | 0.854 0.542 0.917 | 0.59 | B11 | 1.56 |
| B7 | 0.89 | 0.167 0.021 0.875 | 0.68 | O7 | 0.69 |
| B12 | 0.89 | 0.979 0.854 0.854 | 0.72 | O20 | 0.73 |
| O5 | 0.89 | 0.708 0.146 0.542 | 0.69 | B2 | 0.70 |
| O18 | 0.89 | 0.083 0.375 0.104 | 0.60 | B9 | 1.74 |
| B11 | 0.88 | 0.750 0.771 0.083 | 0.67 | O10 | 0.69 |
| B2 | 0.88 | 0.812 0.042 0.646 | 0.68 | O2 | 0.70 |
| B1 | 0.88 | 0.396 0.417 0.500 | 0.67 | O3 | 0.71 |
| O1 | 0.87 | 0.896 0.958 0.375 | 0.59 | B2 | 1.68 |
| O3 | 0.87 | 0.271 0.479 0.625 | 0.56 | Ag1 | 1.76 |
| Mn | 0.73 | 0.125 0.750 0.417 | 0.46 | O1 | 1.64 |
| Ag2 | 0.63 | 0.771 0.042 0.167 | 0.53 | O10 | 1.94 |
| Ag1 | 0.63 | 0.312 0.479 0.875 | 0.54 | O6 | 1.91 |

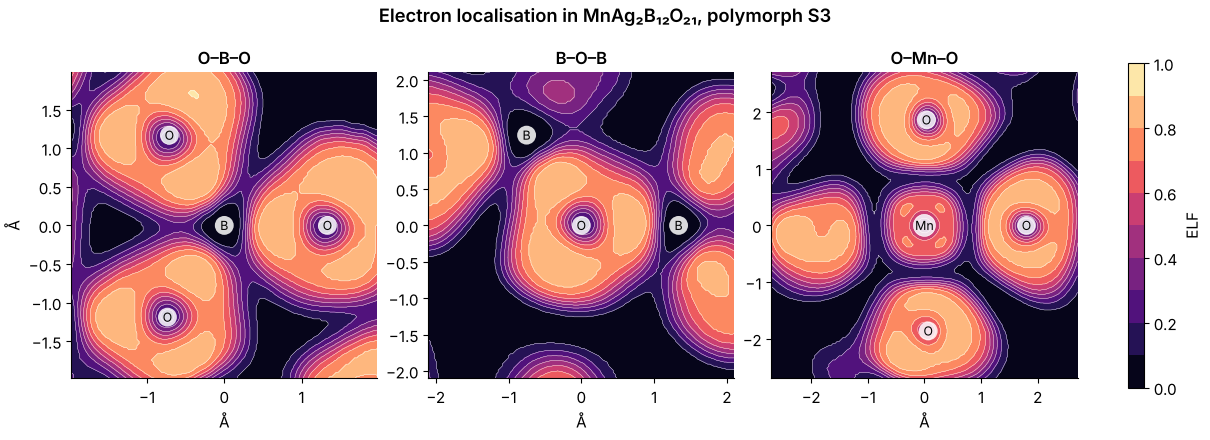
The electron localisation function of the valence electrons in planes through O–B–O, B–O–B and O–Mn–O. Atoms within 0.35 Å of a plane are labelled, and values inside their cores mean nothing. Any specks or ragged edges where the density is low are numerical noise.

VASP averages an electron's electrostatic energy in the smooth density over a small sphere round each nucleus. Between atoms of one element, a lower energy tends to bind the core electrons more tightly. It isn't a core level, which also feels exchange and correlation, and the true shape of the atom's own shells inside its sphere. So calculated core levels can split by more or less. These are VASP's values in eV, with the atoms in order of atomic number.

```
 average (electrostatic) potential at core
       1 -31.1587       2 -31.0079       3 -31.8632       4 -31.5982       5 -31.2191
       6 -31.4649       7 -31.5490       8 -31.5857       9 -32.1019      10 -31.3835
      11 -31.3580      12 -31.2629      13-121.1341      14-120.8782      15-121.3117
      16-121.6436      17-121.4511      18-121.8505      19-121.6435      20-122.4679
      21-121.7763      22-121.5125      23-121.8767      24-121.0876      25-122.0368
      26-121.5983      27-121.7408      28-121.1873      29-122.7697      30-122.2527
      31-122.0654      32-121.0746      33-121.1395      34 -98.6168      35 -94.3420
      36 -94.3855
```

| Site | Energy at the core (eV) | Below the element's mean (eV) | Madelung potential of the Bader charges (V) | Of the nominal charges (V) |
| --- | --- | --- | --- | --- |
| Mn | -98.617 | 0.00 | -23.75 | -31.48 |
| Ag1 | -94.342 | -0.02 | -9.65 | -18.12 |
| Ag2 | -94.385 | +0.02 | -9.11 | -17.30 |
| B1 | -31.159 | -0.30 | -33.53 | -43.55 |
| B2 | -31.008 | -0.45 | -35.02 | -46.05 |
| B3 | -31.863 | +0.40 | -32.78 | -42.69 |
| B4 | -31.598 | +0.14 | -34.02 | -41.35 |
| B5 | -31.219 | -0.24 | -34.67 | -44.39 |
| B6 | -31.465 | 0.00 | -32.85 | -43.16 |
| B7 | -31.549 | +0.09 | -33.58 | -40.60 |
| B8 | -31.586 | +0.12 | -33.93 | -40.82 |
| B9 | -32.102 | +0.64 | -32.56 | -42.23 |
| B10 | -31.384 | -0.08 | -33.16 | -44.72 |
| B11 | -31.358 | -0.10 | -35.00 | -42.51 |
| B12 | -31.263 | -0.20 | -34.90 | -43.84 |
| O1 | -121.134 | -0.51 | +19.49 | +24.39 |
| O2 | -120.878 | -0.76 | +24.86 | +29.99 |
| O3 | -121.312 | -0.33 | +20.97 | +26.37 |
| O4 | -121.644 | 0.00 | +26.44 | +33.36 |
| O5 | -121.451 | -0.19 | +26.19 | +32.27 |
| O6 | -121.850 | +0.21 | +26.00 | +33.91 |
| O7 | -121.644 | 0.00 | +25.39 | +33.91 |
| O8 | -122.468 | +0.83 | +25.72 | +29.79 |
| O9 | -121.776 | +0.13 | +27.06 | +33.39 |
| O10 | -121.513 | -0.13 | +25.57 | +32.95 |
| O11 | -121.877 | +0.23 | +25.11 | +28.80 |
| O12 | -121.088 | -0.56 | +25.96 | +30.22 |
| O13 | -122.037 | +0.39 | +27.14 | +35.62 |
| O14 | -121.598 | -0.04 | +27.15 | +34.33 |
| O15 | -121.741 | +0.10 | +25.93 | +32.44 |
| O16 | -121.187 | -0.46 | +20.64 | +24.32 |
| O17 | -122.770 | +1.13 | +25.40 | +29.70 |
| O18 | -122.253 | +0.61 | +26.69 | +35.00 |
| O19 | -122.065 | +0.42 | +27.41 | +32.29 |
| O20 | -121.075 | -0.57 | +24.69 | +31.86 |
| O21 | -121.139 | -0.50 | +26.18 | +32.14 |

The Madelung potentials are Ewald sums over point charges at the other nuclei. A higher one binds electrons more tightly, but it leaves out the atom's own charge and the shapes of its neighbours, so it need not follow small shifts. Their energy, E = ½ Σ qV, is -25.97 eV per atom with the Bader charges and -41.61 with the nominal ones.

## Thermal expansion and heat capacity of polymorph S3

The phonons here are calculated in the learned interatomic potential that was used for the structure search.

A harmonic crystal doesn't expand. A real one does because its frequencies change with strain, so that straining it can lower the phonons' free energy at the cost of some elastic energy. Two routes are taken. The first expands to first order about the static structure, which gives every direction. The second finds the least of the free energy over several volumes, which also gives the bulk modulus against temperature, but it keeps the static shape of the cell at each volume. Neither includes the change of frequency that the phonons' own amplitudes bring.

### Polymorph S3

The structure (P1, 36 atoms) was taken from DFT and relaxed again in the learned potential, since phonons need a structure at rest in the forces that are used. Its volume went from 10.337 to 10.546 Å³ per atom, a change of 2.0%, and the furthest that an atom moved within the cell was 0.147 Å. The conventional cell is then a = 7.261, b = 7.627 and c = 7.993 Å, with α = 79.0°, β = 71.2° and γ = 65.2°.

The force constants come from moving each of the 36 atoms of the primitive cell by ±0.02 Å along three axes, in a supercell of 3600 atoms whose shortest repeat is 35.1 Å. On a mesh of 8×8×8 wave vectors, which avoids Γ, the frequencies reach 46.58 THz and average 19.52 THz. The lowest is 0.13 THz, so none is imaginary.

The mesh's modes are spread as follows, per atom of the crystal. Each mode is divided among the elements by their shares of its kinetic energy.

| Frequency (THz) | All | B | O | Mn | Ag |
| --- | --- | --- | --- | --- | --- |
| 0.00 to 1.55 | 0.0620 | 0.0060 | 0.0181 | 0.0018 | 0.0361 |
| 1.55 to 3.11 | 0.1942 | 0.0194 | 0.0734 | 0.0055 | 0.0958 |
| 3.11 to 4.66 | 0.1751 | 0.0228 | 0.1193 | 0.0046 | 0.0285 |
| 4.66 to 6.21 | 0.1737 | 0.0214 | 0.1421 | 0.0066 | 0.0037 |
| 6.21 to 7.76 | 0.1149 | 0.0143 | 0.0955 | 0.0041 | 0.0010 |
| 7.76 to 9.32 | 0.1257 | 0.0166 | 0.1015 | 0.0071 | 0.0006 |
| 9.32 to 10.87 | 0.1484 | 0.0196 | 0.1152 | 0.0132 | 0.0004 |
| 10.87 to 12.42 | 0.1228 | 0.0173 | 0.0899 | 0.0153 | 0.0003 |
| 12.42 to 13.98 | 0.1059 | 0.0190 | 0.0800 | 0.0067 | 0.0001 |
| 13.98 to 15.53 | 0.0903 | 0.0193 | 0.0659 | 0.0051 | 0.0001 |
| 15.53 to 17.08 | 0.0906 | 0.0244 | 0.0637 | 0.0025 | 0.0000 |
| 17.08 to 18.63 | 0.1234 | 0.0412 | 0.0803 | 0.0018 | 0.0000 |
| 18.63 to 20.19 | 0.2042 | 0.1128 | 0.0888 | 0.0026 | 0.0000 |
| 20.19 to 21.74 | 0.1642 | 0.0709 | 0.0903 | 0.0030 | 0.0000 |
| 21.74 to 23.29 | 0.0801 | 0.0318 | 0.0475 | 0.0008 | 0.0000 |
| 23.29 to 24.85 | 0.0799 | 0.0219 | 0.0573 | 0.0006 | 0.0000 |
| 24.85 to 26.40 | 0.0751 | 0.0257 | 0.0489 | 0.0005 | 0.0000 |
| 26.40 to 27.95 | 0.0627 | 0.0212 | 0.0410 | 0.0005 | 0.0000 |
| 27.95 to 29.51 | 0.0625 | 0.0220 | 0.0402 | 0.0003 | 0.0000 |
| 29.51 to 31.06 | 0.0808 | 0.0378 | 0.0429 | 0.0002 | 0.0000 |
| 31.06 to 32.61 | 0.0524 | 0.0241 | 0.0282 | 0.0001 | 0.0000 |
| 32.61 to 34.16 | 0.0370 | 0.0134 | 0.0236 | 0.0000 | 0.0000 |
| 34.16 to 35.72 | 0.0737 | 0.0420 | 0.0316 | 0.0001 | 0.0000 |
| 35.72 to 37.27 | 0.0004 | 0.0003 | 0.0002 | 0.0000 | 0.0000 |
| 37.27 to 38.82 | 0.0965 | 0.0645 | 0.0318 | 0.0002 | 0.0000 |
| 38.82 to 40.38 | 0.0675 | 0.0461 | 0.0213 | 0.0000 | 0.0000 |
| 40.38 to 41.93 | 0.1146 | 0.0804 | 0.0342 | 0.0000 | 0.0000 |
| 41.93 to 43.48 | 0.1009 | 0.0671 | 0.0338 | 0.0000 | 0.0000 |
| 43.48 to 45.03 | 0.0673 | 0.0431 | 0.0241 | 0.0000 | 0.0000 |
| 45.03 to 46.59 | 0.0533 | 0.0339 | 0.0194 | 0.0000 | 0.0000 |

#### Heat capacity and entropy

With x = hν/kT, a mode adds k·x²eˣ/(eˣ − 1)² to the heat capacity, k[x/(eˣ − 1) − ln(1 − e⁻ˣ)] to the entropy, and hν/2 + kT ln(1 − e⁻ˣ) to the free energy. These are averaged over the mesh, and given per atom. The mean square frequency is 554.11 THz², which corresponds to a Debye temperature of (h/k)·√(5⟨ν²⟩/3) = 1458 K.

| T (K) | Free energy (meV) | Energy (meV) | Entropy (k) | Cv (k) | Cv (J/(g K)) |
| --- | --- | --- | --- | --- | --- |
| 0 | 121.10 | 121.10 | 0.0000 | 0.0000 | 0.0000 |
| 30 | 121.06 | 121.22 | 0.0634 | 0.1375 | 0.0559 |
| 40 | 120.98 | 121.37 | 0.1134 | 0.2137 | 0.0869 |
| 50 | 120.86 | 121.59 | 0.1691 | 0.2880 | 0.1171 |
| 75 | 120.34 | 122.40 | 0.3190 | 0.4601 | 0.1870 |
| 100 | 119.48 | 123.56 | 0.4731 | 0.6164 | 0.2506 |
| 125 | 118.30 | 125.05 | 0.6265 | 0.7627 | 0.3100 |
| 150 | 116.79 | 126.84 | 0.7780 | 0.9020 | 0.3667 |
| 200 | 112.79 | 131.30 | 1.0737 | 1.1621 | 0.4724 |
| 250 | 107.55 | 136.82 | 1.3586 | 1.3957 | 0.5673 |
| 300 | 101.10 | 143.29 | 1.6318 | 1.6019 | 0.6511 |
| 350 | 93.50 | 150.58 | 1.8925 | 1.7816 | 0.7242 |
| 400 | 84.81 | 158.60 | 2.1408 | 1.9369 | 0.7873 |
| 450 | 75.07 | 167.24 | 2.3768 | 2.0700 | 0.8414 |
| 500 | 64.35 | 176.41 | 2.6010 | 2.1837 | 0.8876 |
| 600 | 40.11 | 196.05 | 3.0159 | 2.3634 | 0.9607 |
| 700 | 12.48 | 217.01 | 3.3906 | 2.4946 | 1.0140 |
| 800 | −18.22 | 238.94 | 3.7303 | 2.5917 | 1.0535 |
| 900 | −51.72 | 261.61 | 4.0400 | 2.6646 | 1.0831 |
| 1000 | −87.77 | 284.82 | 4.3238 | 2.7205 | 1.1058 |

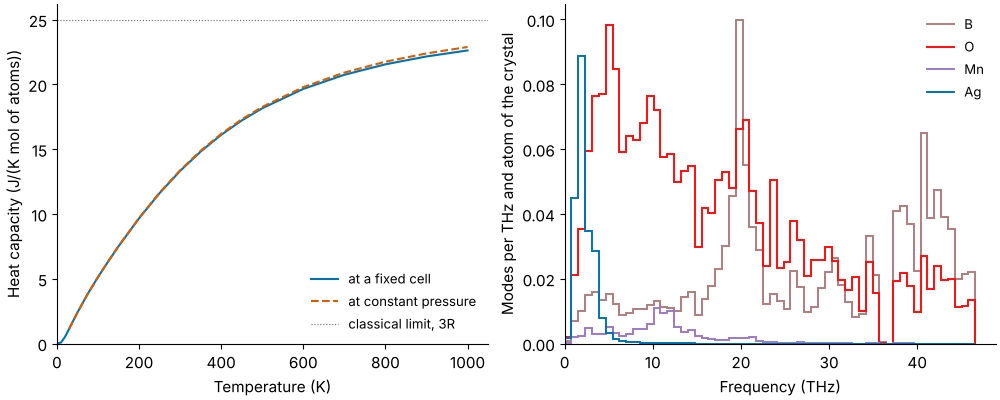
The lattice's heat capacity in S3 (left), and the density of the phonons from which it comes, divided among the elements by their shares of each mode's kinetic energy (right).

#### Stiffness

The cell was strained by ±0.6% in each of the six Voigt directions, with shears as engineering strains, and its atoms were relaxed each time. x, y and z are the Cartesian axes in which the conventional cell's unit vectors are a = (1.000, 0.000, 0.000), b = (0.419, 0.908, 0.000), c = (0.322, 0.061, 0.945). Stresses are in GPa, and positive in tension.

| Strain | xx | yy | zz | yz | xz | xy | Energy (meV/atom) | Largest shift (Å) |
| --- | --- | --- | --- | --- | --- | --- | --- | --- |
| +xx | 0.317 | 0.170 | 0.269 | −0.005 | −0.104 | −0.071 | 0.068 | 0.022 |
| −xx | −0.326 | −0.179 | −0.276 | 0.005 | 0.104 | 0.075 | 0.069 | 0.021 |
| +yy | 0.169 | 0.484 | 0.250 | 0.084 | 0.088 | −0.131 | 0.101 | 0.024 |
| −yy | −0.181 | −0.483 | −0.258 | −0.086 | −0.089 | 0.126 | 0.095 | 0.025 |
| +zz | 0.267 | 0.246 | 1.232 | 0.231 | −0.131 | 0.037 | 0.244 | 0.026 |
| −zz | −0.277 | −0.261 | −1.265 | −0.240 | 0.134 | −0.040 | 0.249 | 0.024 |
| +yz | −0.005 | 0.087 | 0.236 | 0.247 | 0.046 | 0.053 | 0.054 | 0.025 |
| −yz | 0.007 | −0.082 | −0.234 | −0.247 | −0.047 | −0.054 | 0.054 | 0.024 |
| +xz | −0.101 | 0.090 | −0.133 | 0.047 | 0.277 | 0.003 | 0.060 | 0.016 |
| −xz | 0.106 | −0.087 | 0.133 | −0.047 | −0.280 | −0.004 | 0.061 | 0.016 |
| +xy | −0.073 | −0.126 | 0.039 | 0.052 | 0.004 | 0.152 | 0.030 | 0.021 |
| −xy | 0.075 | 0.131 | −0.038 | −0.055 | −0.003 | −0.154 | 0.030 | 0.020 |

Each column of the stiffness is the difference between two such stresses over 0.012. So C₁₁ = (0.317 − (−0.326))/0.012 = 53.6 GPa. Making the matrix symmetric and giving it the relaxed structure's symmetry changes no entry by more than 0.2 GPa.

| C (GPa) | xx | yy | zz | yz | xz | xy |
| --- | --- | --- | --- | --- | --- | --- |
| xx | 53.6 | 29.2 | 45.4 | −0.9 | −17.3 | −12.2 |
| yy | 29.2 | 80.6 | 42.3 | 14.1 | 14.8 | −21.4 |
| zz | 45.4 | 42.3 | 208.0 | 39.2 | −22.1 | 6.4 |
| yz | −0.9 | 14.1 | 39.2 | 41.1 | 7.8 | 8.9 |
| xz | −17.3 | 14.8 | −22.1 | 7.8 | 46.4 | 0.6 |
| xy | −12.2 | −21.4 | 6.4 | 8.9 | 0.6 | 25.5 |

Its least eigenvalue is 11.3 GPa, so it resists every strain. Its inverse is the compliance S, and one over the sum of S's upper left nine entries is the static bulk modulus under even pressure, 32.4 GPa.

#### Grüneisen parameters

The force constants were calculated again in each of the twelve strained cells. A mode with eigenvector e and angular frequency ω then has γᵢ = −⟨e|∂D/∂εᵢ|e⟩/(2ω²) = −∂ln ω/∂εᵢ, where D is the dynamical matrix, and its volume parameter is the mean of γ along x, y and z. The optical modes at Γ are these. Modes within 0.005 THz share their mean. No separate long-range electric term is added to the phonons, so the splitting of longitudinal from transverse optical modes is missing at Γ and rough near it.

| Mode | THz | Mostly | γ xx | γ yy | γ zz | γ volume |
| --- | --- | --- | --- | --- | --- | --- |
| 4 | 1.65 | Ag 89% | 0.03 | 1.44 | 1.33 | 0.93 |
| 5 | 1.74 | Ag 86% | 2.01 | 1.09 | 0.99 | 1.37 |
| 6 | 1.99 | Ag 76% | −2.36 | −0.94 | 1.96 | −0.45 |
| 7 | 2.09 | Ag 68% | 0.00 | 1.06 | 1.52 | 0.86 |
| 8 | 2.63 | O 68% | 0.57 | 2.01 | 2.09 | 1.56 |
| 9 | 3.00 | O 63% | 0.54 | −0.85 | 1.23 | 0.31 |
| 10 | 3.18 | Ag 49% | 0.18 | 1.33 | 2.38 | 1.30 |
| 11 | 3.24 | O 64% | −0.44 | 0.50 | 0.81 | 0.29 |
| 12 | 3.56 | O 62% | 0.27 | 1.33 | −0.94 | 0.22 |
| 13 | 3.86 | O 71% | 1.65 | 1.25 | 0.95 | 1.28 |
| 14 | 3.89 | O 64% | 0.62 | 1.15 | 2.62 | 1.47 |
| 15 | 4.29 | O 73% | 1.02 | 1.57 | 1.22 | 1.27 |
| 16 | 4.63 | O 86% | −0.07 | −0.27 | 1.08 | 0.25 |
| 17 | 4.65 | O 80% | −0.20 | 0.01 | 0.78 | 0.20 |
| 18 | 4.83 | O 81% | 0.09 | 0.14 | 0.52 | 0.25 |
| 19 | 5.19 | O 86% | 0.84 | 1.52 | 0.23 | 0.86 |
| 20 | 5.44 | O 84% | 0.49 | 0.32 | −0.18 | 0.21 |
| 21 | 5.81 | O 89% | −0.04 | 0.06 | 0.39 | 0.14 |
| 22 | 6.22 | O 79% | 1.02 | 0.90 | 1.93 | 1.29 |
| 23 | 6.42 | O 87% | 0.58 | 0.14 | 0.89 | 0.54 |
| 24 | 6.71 | O 81% | 1.05 | 0.69 | 0.43 | 0.72 |
| 25 | 7.11 | O 89% | 0.66 | 0.68 | 0.54 | 0.63 |
| 26 | 7.42 | O 83% | 0.48 | 0.49 | −0.25 | 0.24 |
| 27 | 7.85 | O 84% | 0.26 | 0.52 | 0.68 | 0.49 |
| 28 | 8.39 | O 74% | 0.39 | 0.26 | 0.95 | 0.53 |
| 29 | 8.66 | O 86% | 0.40 | 0.69 | 0.90 | 0.66 |
| 30 | 9.10 | O 85% | 0.45 | 1.05 | 0.83 | 0.78 |
| 31 | 9.33 | O 78% | 0.45 | 0.54 | 1.12 | 0.71 |
| 32 | 9.67 | O 80% | 0.39 | 0.38 | 0.59 | 0.45 |
| 33 | 10.05 | O 70% | 0.07 | 0.12 | 0.24 | 0.14 |
| 34 | 10.20 | O 84% | 0.43 | 0.78 | 0.72 | 0.64 |
| 35 | 10.34 | O 75% | 0.31 | 0.13 | 0.37 | 0.27 |
| 36 | 10.81 | O 79% | 0.27 | 0.45 | 0.65 | 0.46 |
| 37 | 11.44 | O 63% | 0.34 | 0.36 | 0.88 | 0.53 |
| 38 | 11.56 | O 71% | 0.28 | 0.38 | 0.72 | 0.46 |
| 39 | 11.97 | O 78% | 0.55 | 1.14 | 0.84 | 0.84 |
| 40 | 12.26 | O 82% | 0.34 | 0.47 | 0.43 | 0.42 |
| 41 | 12.52 | O 72% | 0.38 | 0.08 | 0.84 | 0.44 |
| 42 | 12.78 | O 76% | 0.53 | 0.83 | 0.41 | 0.59 |
| 43 | 13.45 | O 71% | 0.14 | 0.16 | 0.56 | 0.29 |
| 44 | 13.98 | O 73% | 0.55 | 0.50 | 1.14 | 0.73 |
| 45 | 14.19 | O 72% | 0.20 | 0.39 | 0.55 | 0.38 |
| 46 | 14.58 | O 81% | 0.28 | 0.11 | 1.01 | 0.47 |
| 47 | 14.94 | O 70% | 0.27 | 0.04 | 0.97 | 0.43 |
| 48 | 15.85 | O 73% | 0.21 | 0.00 | 0.59 | 0.27 |
| 49 | 16.43 | O 68% | 0.29 | 0.07 | 0.76 | 0.37 |
| 50 | 16.52 | O 64% | 0.15 | −0.01 | 0.45 | 0.20 |
| 51 | 17.03 | O 67% | 0.28 | 0.12 | 0.35 | 0.25 |
| 52 | 17.25 | O 71% | 0.24 | 0.00 | 0.42 | 0.22 |
| 53 | 17.93 | O 58% | 0.24 | 0.23 | 0.46 | 0.31 |
| 54 | 18.15 | O 82% | 0.35 | 0.50 | 0.24 | 0.36 |
| 55 | 18.58 | O 52% | 0.05 | 0.19 | −0.12 | 0.04 |
| 56 | 18.85 | O 59% | 0.10 | −0.02 | 0.16 | 0.08 |
| 57 | 19.01 | O 69% | 0.28 | 0.30 | 0.34 | 0.31 |
| 58 | 19.27 | B 67% | −0.33 | −0.23 | −0.51 | −0.36 |
| 59 | 19.70 | B 64% | 0.04 | −0.08 | −0.08 | −0.04 |
| 60 | 19.70 | B 64% | 0.04 | −0.08 | −0.08 | −0.04 |
| 61 | 19.94 | B 68% | 0.15 | −0.02 | −0.15 | −0.01 |
| 62 | 19.97 | B 58% | 0.11 | 0.07 | −0.04 | 0.05 |
| 63 | 20.14 | B 65% | −0.11 | −0.10 | −0.08 | −0.10 |
| 64 | 20.39 | O 67% | 0.13 | 0.06 | 0.39 | 0.20 |
| 65 | 20.50 | O 60% | 0.14 | 0.20 | 0.43 | 0.26 |
| 66 | 20.72 | O 52% | 0.20 | 0.23 | 0.16 | 0.20 |
| 67 | 21.17 | O 58% | 0.27 | 0.55 | 0.15 | 0.32 |
| 68 | 21.42 | O 74% | 0.25 | 0.09 | 0.55 | 0.30 |
| 69 | 21.61 | B 56% | 0.09 | −0.08 | 0.00 | 0.00 |
| 70 | 22.06 | B 56% | 0.14 | 0.07 | 0.18 | 0.13 |
| 71 | 23.10 | O 72% | 0.25 | 0.12 | 0.59 | 0.32 |
| 72 | 23.13 | O 67% | 0.43 | 0.14 | 0.85 | 0.47 |
| 73 | 23.67 | O 78% | 0.28 | 0.33 | 0.64 | 0.41 |
| 74 | 24.17 | O 63% | 0.27 | 0.18 | 0.54 | 0.33 |
| 75 | 25.07 | O 74% | 0.30 | 0.26 | 0.48 | 0.35 |
| 76 | 25.95 | O 58% | 0.38 | 0.22 | 0.84 | 0.48 |
| 77 | 26.23 | O 54% | 0.42 | 0.22 | 0.86 | 0.50 |
| 78 | 26.81 | O 74% | 0.29 | 0.28 | 0.80 | 0.46 |
| 79 | 27.09 | O 65% | 0.26 | 0.40 | 0.87 | 0.51 |
| 80 | 28.11 | O 76% | 0.21 | 0.11 | 0.64 | 0.32 |
| 81 | 29.06 | O 59% | 0.19 | 0.26 | 0.30 | 0.25 |
| 82 | 29.83 | O 52% | 0.16 | 0.09 | 0.62 | 0.29 |
| 83 | 30.26 | B 50% | 0.13 | 0.13 | 0.40 | 0.22 |
| 84 | 30.54 | O 53% | 0.09 | 0.43 | 0.61 | 0.38 |
| 85 | 31.11 | O 59% | 0.08 | 0.17 | 0.33 | 0.19 |
| 86 | 31.85 | B 51% | 0.02 | 0.35 | 0.47 | 0.28 |
| 87 | 33.03 | O 73% | 0.14 | 0.15 | 0.41 | 0.23 |
| 88 | 34.21 | B 63% | 0.32 | 0.26 | 0.82 | 0.47 |
| 89 | 34.64 | B 53% | 0.38 | 0.20 | 1.17 | 0.58 |
| 90 | 35.07 | B 52% | 0.36 | 0.10 | 0.43 | 0.30 |
| 91 | 37.58 | B 65% | 0.25 | 0.51 | 0.54 | 0.43 |
| 92 | 37.59 | B 68% | 0.26 | 0.49 | 0.54 | 0.43 |
| 93 | 38.27 | B 68% | 0.15 | 0.24 | 1.00 | 0.46 |
| 94 | 38.53 | B 63% | 0.18 | 0.17 | 0.94 | 0.43 |
| 95 | 39.00 | B 71% | 0.24 | 0.32 | 0.59 | 0.38 |
| 96 | 40.13 | B 68% | 0.22 | 0.26 | 0.39 | 0.29 |
| 97 | 40.54 | B 73% | 0.19 | 0.16 | 0.55 | 0.30 |
| 98 | 40.56 | B 70% | 0.17 | 0.32 | 0.50 | 0.33 |
| 99 | 41.29 | B 72% | 0.22 | 0.26 | 0.49 | 0.32 |
| 100 | 41.46 | B 66% | 0.17 | 0.19 | 0.53 | 0.30 |
| 101 | 42.09 | B 64% | 0.09 | 0.17 | 0.85 | 0.37 |
| 102 | 42.20 | B 68% | 0.20 | 0.12 | 0.69 | 0.34 |
| 103 | 42.71 | B 64% | 0.14 | 0.14 | 0.37 | 0.22 |
| 104 | 43.03 | B 74% | 0.09 | 0.17 | 0.50 | 0.25 |
| 105 | 43.34 | B 59% | 0.16 | 0.32 | 0.02 | 0.17 |
| 106 | 43.75 | B 64% | 0.13 | 0.30 | 0.28 | 0.24 |
| 107 | 44.71 | B 65% | 0.11 | 0.19 | 0.70 | 0.34 |
| 108 | 46.37 | B 64% | −0.03 | 0.16 | 0.61 | 0.25 |

Over the whole mesh, with the branches numbered by frequency at each wave vector:

| Branch | Range (THz) | Mean γ | Its standard deviation | Heat capacity at 300 K (k) | Mostly |
| --- | --- | --- | --- | --- | --- |
| 1 | 0.13 to 1.39 | −1.47 | 1.12 | 0.998 | Ag 54% |
| 2 | 0.26 to 1.55 | −0.28 | 0.57 | 0.996 | Ag 61% |
| 3 | 0.61 to 1.71 | 0.51 | 0.55 | 0.995 | Ag 76% |
| 4 | 1.63 to 1.85 | 0.76 | 0.45 | 0.993 | Ag 86% |
| 5 | 1.75 to 2.19 | 0.61 | 0.55 | 0.991 | Ag 54% |
| 6 | 1.97 to 2.40 | 0.49 | 0.53 | 0.990 | O 43% |
| 7 | 2.12 to 2.73 | 0.62 | 0.58 | 0.987 | O 49% |
| 8 | 2.50 to 2.99 | 0.54 | 0.39 | 0.984 | O 54% |
| 9 | 2.64 to 3.17 | 0.56 | 0.40 | 0.982 | O 54% |
| 10 | 2.93 to 3.31 | 0.78 | 0.38 | 0.979 | O 50% |
| 11 | 3.14 to 3.61 | 0.79 | 0.30 | 0.976 | O 60% |
| 12 | 3.41 to 3.81 | 0.82 | 0.30 | 0.973 | O 65% |
| 13 | 3.57 to 4.03 | 0.95 | 0.34 | 0.969 | O 69% |
| 14 | 3.91 to 4.39 | 1.04 | 0.36 | 0.965 | O 71% |
| 15 | 4.14 to 4.61 | 0.79 | 0.33 | 0.960 | O 80% |
| 16 | 4.41 to 4.85 | 0.67 | 0.35 | 0.955 | O 80% |
| 17 | 4.69 to 5.05 | 0.63 | 0.29 | 0.951 | O 79% |
| 18 | 4.83 to 5.34 | 0.62 | 0.25 | 0.947 | O 81% |
| 19 | 5.05 to 5.63 | 0.56 | 0.22 | 0.942 | O 83% |
| 20 | 5.32 to 5.85 | 0.54 | 0.25 | 0.936 | O 83% |
| 21 | 5.64 to 6.11 | 0.54 | 0.26 | 0.930 | O 83% |
| 22 | 5.82 to 6.39 | 0.61 | 0.25 | 0.924 | O 83% |
| 23 | 6.15 to 6.87 | 0.45 | 0.16 | 0.913 | O 83% |
| 24 | 6.46 to 7.25 | 0.47 | 0.14 | 0.905 | O 85% |
| 25 | 6.92 to 7.54 | 0.47 | 0.15 | 0.896 | O 84% |
| 26 | 7.23 to 7.90 | 0.49 | 0.19 | 0.887 | O 81% |
| 27 | 7.75 to 8.23 | 0.53 | 0.13 | 0.874 | O 81% |
| 28 | 8.14 to 8.67 | 0.64 | 0.13 | 0.863 | O 79% |
| 29 | 8.37 to 8.89 | 0.57 | 0.12 | 0.855 | O 80% |
| 30 | 8.79 to 9.15 | 0.63 | 0.09 | 0.845 | O 82% |
| 31 | 9.05 to 9.60 | 0.63 | 0.09 | 0.833 | O 81% |
| 32 | 9.42 to 9.83 | 0.51 | 0.08 | 0.823 | O 81% |
| 33 | 9.57 to 10.10 | 0.45 | 0.10 | 0.817 | O 81% |
| 34 | 9.96 to 10.36 | 0.43 | 0.16 | 0.805 | O 76% |
| 35 | 10.24 to 10.70 | 0.45 | 0.13 | 0.797 | O 74% |
| 36 | 10.59 to 11.06 | 0.51 | 0.13 | 0.784 | O 75% |
| 37 | 10.80 to 11.43 | 0.50 | 0.07 | 0.774 | O 73% |
| 38 | 11.14 to 11.73 | 0.51 | 0.10 | 0.762 | O 72% |
| 39 | 11.58 to 12.06 | 0.61 | 0.15 | 0.747 | O 71% |
| 40 | 11.90 to 12.49 | 0.59 | 0.14 | 0.735 | O 75% |
| 41 | 12.23 to 12.66 | 0.48 | 0.11 | 0.725 | O 76% |
| 42 | 12.59 to 13.26 | 0.45 | 0.08 | 0.708 | O 77% |
| 43 | 13.16 to 13.67 | 0.42 | 0.08 | 0.690 | O 74% |
| 44 | 13.51 to 14.07 | 0.46 | 0.11 | 0.676 | O 75% |
| 45 | 13.85 to 14.33 | 0.40 | 0.11 | 0.665 | O 73% |
| 46 | 14.28 to 14.73 | 0.46 | 0.08 | 0.651 | O 74% |
| 47 | 14.55 to 15.35 | 0.51 | 0.07 | 0.634 | O 72% |
| 48 | 15.29 to 15.98 | 0.30 | 0.08 | 0.608 | O 73% |
| 49 | 15.98 to 16.44 | 0.15 | 0.06 | 0.588 | O 73% |
| 50 | 16.52 to 16.99 | 0.24 | 0.11 | 0.569 | O 68% |
| 51 | 16.90 to 17.30 | 0.23 | 0.05 | 0.556 | O 68% |
| 52 | 17.16 to 17.58 | 0.26 | 0.05 | 0.545 | O 67% |
| 53 | 17.52 to 18.10 | 0.31 | 0.04 | 0.529 | O 67% |
| 54 | 17.96 to 18.37 | 0.27 | 0.06 | 0.516 | O 66% |
| 55 | 18.36 to 18.67 | 0.17 | 0.05 | 0.504 | O 58% |
| 56 | 18.64 to 19.03 | 0.11 | 0.08 | 0.492 | O 57% |
| 57 | 18.93 to 19.25 | 0.04 | 0.09 | 0.485 | O 50% |
| 58 | 19.27 to 19.56 | −0.09 | 0.12 | 0.474 | B 58% |
| 59 | 19.37 to 19.78 | 0.07 | 0.09 | 0.467 | B 52% |
| 60 | 19.66 to 19.86 | −0.02 | 0.04 | 0.461 | B 63% |
| 61 | 19.79 to 20.04 | −0.01 | 0.05 | 0.457 | B 61% |
| 62 | 19.90 to 20.17 | −0.01 | 0.06 | 0.453 | B 62% |
| 63 | 20.05 to 20.35 | 0.05 | 0.05 | 0.447 | B 57% |
| 64 | 20.24 to 20.62 | 0.12 | 0.05 | 0.440 | O 50% |
| 65 | 20.51 to 20.78 | 0.23 | 0.05 | 0.431 | O 62% |
| 66 | 20.75 to 21.07 | 0.24 | 0.05 | 0.424 | O 61% |
| 67 | 21.04 to 21.39 | 0.13 | 0.06 | 0.415 | O 51% |
| 68 | 21.20 to 21.62 | 0.21 | 0.06 | 0.407 | O 60% |
| 69 | 21.63 to 22.12 | 0.15 | 0.06 | 0.395 | O 53% |
| 70 | 21.90 to 22.35 | 0.21 | 0.05 | 0.384 | O 56% |
| 71 | 22.37 to 23.11 | 0.40 | 0.05 | 0.366 | O 64% |
| 72 | 23.16 to 23.48 | 0.50 | 0.05 | 0.349 | O 81% |
| 73 | 23.56 to 24.15 | 0.33 | 0.04 | 0.336 | O 71% |
| 74 | 24.14 to 24.85 | 0.33 | 0.02 | 0.319 | O 64% |
| 75 | 24.93 to 25.50 | 0.34 | 0.02 | 0.300 | O 70% |
| 76 | 25.63 to 26.28 | 0.50 | 0.05 | 0.281 | O 62% |
| 77 | 26.15 to 26.63 | 0.49 | 0.07 | 0.270 | O 62% |
| 78 | 26.45 to 27.10 | 0.44 | 0.05 | 0.261 | O 64% |
| 79 | 26.97 to 28.03 | 0.38 | 0.06 | 0.243 | O 68% |
| 80 | 28.04 to 28.70 | 0.36 | 0.03 | 0.226 | O 69% |
| 81 | 28.77 to 29.57 | 0.32 | 0.04 | 0.209 | O 61% |
| 82 | 29.24 to 30.10 | 0.33 | 0.05 | 0.200 | O 56% |
| 83 | 29.82 to 30.49 | 0.30 | 0.05 | 0.189 | O 56% |
| 84 | 30.40 to 31.09 | 0.23 | 0.05 | 0.180 | B 52% |
| 85 | 30.93 to 31.73 | 0.18 | 0.02 | 0.171 | B 50% |
| 86 | 31.62 to 32.20 | 0.30 | 0.03 | 0.159 | O 57% |
| 87 | 32.93 to 33.55 | 0.19 | 0.01 | 0.140 | O 70% |
| 88 | 34.02 to 34.49 | 0.45 | 0.08 | 0.127 | B 58% |
| 89 | 34.53 to 35.09 | 0.57 | 0.08 | 0.120 | B 56% |
| 90 | 35.03 to 35.83 | 0.33 | 0.04 | 0.113 | B 57% |
| 91 | 37.37 to 37.74 | 0.47 | 0.03 | 0.089 | B 68% |
| 92 | 37.64 to 38.31 | 0.38 | 0.04 | 0.085 | B 67% |
| 93 | 38.29 to 38.76 | 0.43 | 0.02 | 0.081 | B 66% |
| 94 | 38.57 to 39.13 | 0.41 | 0.02 | 0.078 | B 66% |
| 95 | 38.94 to 39.54 | 0.37 | 0.03 | 0.074 | B 69% |
| 96 | 39.85 to 40.54 | 0.34 | 0.03 | 0.067 | B 69% |
| 97 | 40.31 to 40.75 | 0.33 | 0.03 | 0.064 | B 71% |
| 98 | 40.57 to 41.04 | 0.31 | 0.04 | 0.063 | B 71% |
| 99 | 40.90 to 41.47 | 0.34 | 0.03 | 0.060 | B 70% |
| 100 | 41.34 to 41.99 | 0.33 | 0.02 | 0.057 | B 69% |
| 101 | 41.81 to 42.32 | 0.31 | 0.02 | 0.054 | B 67% |
| 102 | 42.21 to 42.59 | 0.30 | 0.02 | 0.052 | B 66% |
| 103 | 42.65 to 43.30 | 0.26 | 0.02 | 0.049 | B 66% |
| 104 | 43.03 to 43.88 | 0.23 | 0.03 | 0.046 | B 66% |
| 105 | 43.36 to 44.42 | 0.23 | 0.04 | 0.044 | B 65% |
| 106 | 43.69 to 44.75 | 0.27 | 0.04 | 0.042 | B 64% |
| 107 | 44.69 to 45.85 | 0.24 | 0.05 | 0.037 | B 65% |
| 108 | 45.79 to 46.58 | 0.26 | 0.01 | 0.033 | B 62% |

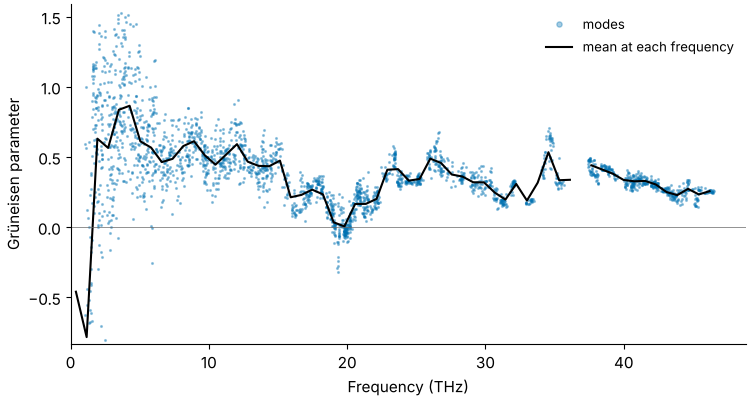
The volume Grüneisen parameters of 2,500 modes of S3 picked at random from the mesh, of which 29 lie outside the plot. A positive one softens as the crystal swells. Modes with a negative one hold 7.2% of the heat capacity at 300 K.

#### Expansion to first order

Warming at a fixed cell builds up a thermal pressure, positive in compression, whose slope with temperature is Σ c·γᵢ/V over the modes, where c is a mode's heat capacity. Letting the cell yield turns that into α = S·Σ c·γ/V. At 300 K, Cv = 1.6019 k per atom and V = 10.546 Å³ per atom, so Cv/V = 2.0972 MPa/K.

| Direction | γ, weighted by heat capacity | Thermal pressure's slope (MPa/K) | α (10⁻⁶/K) |
| --- | --- | --- | --- |
| xx | 0.315 | 0.660 | 7.59 |
| yy | 0.367 | 0.770 | 16.17 |
| zz | 0.617 | 1.293 | 0.87 |
| yz | 0.112 | 0.236 | −5.77 |
| xz | −0.094 | −0.196 | −5.54 |
| xy | 0.124 | 0.259 | 29.32 |

The first three add up to a volume coefficient of 24.6×10⁻⁶/K, and the shears are engineering strains. The tensor's principal values are −3.5, 0.3, 27.7×10⁻⁶/K. Zero-point motion alone swells the static cell by 0.89% in volume. The heat capacity at constant pressure adds T·V·α·C·α, which is 0.0059 k per atom at 300 K.

| T (K) | γ = αBV/Cv | α along a (10⁻⁶/K) | along b | along c | α volume | Volume over the static one (%) | Cp (J/(K mol of atoms)) |
| --- | --- | --- | --- | --- | --- | --- | --- |
| 30 | 0.467 | 0.22 | 5.64 | −1.38 | 2.60 | 0.889 | 1.143 |
| 40 | 0.525 | 0.43 | 8.44 | −1.52 | 4.54 | 0.893 | 1.777 |
| 50 | 0.560 | 0.86 | 10.93 | −1.51 | 6.52 | 0.898 | 2.396 |
| 75 | 0.584 | 2.22 | 15.71 | −1.31 | 10.87 | 0.920 | 3.829 |
| 100 | 0.568 | 3.43 | 18.86 | −1.07 | 14.16 | 0.952 | 5.132 |
| 125 | 0.540 | 4.39 | 20.96 | −0.85 | 16.64 | 0.990 | 6.352 |
| 150 | 0.508 | 5.14 | 22.40 | −0.65 | 18.54 | 1.035 | 7.515 |
| 200 | 0.453 | 6.24 | 24.17 | −0.34 | 21.27 | 1.134 | 9.688 |
| 250 | 0.411 | 7.02 | 25.19 | −0.08 | 23.18 | 1.246 | 11.642 |
| 300 | 0.380 | 7.59 | 25.83 | 0.18 | 24.63 | 1.366 | 13.368 |
| 350 | 0.358 | 8.02 | 26.26 | 0.43 | 25.79 | 1.492 | 14.876 |
| 400 | 0.341 | 8.35 | 26.56 | 0.66 | 26.73 | 1.623 | 16.181 |
| 450 | 0.329 | 8.61 | 26.78 | 0.88 | 27.50 | 1.759 | 17.303 |
| 500 | 0.319 | 8.81 | 26.95 | 1.08 | 28.15 | 1.898 | 18.264 |
| 600 | 0.305 | 9.11 | 27.17 | 1.41 | 29.13 | 2.185 | 19.789 |
| 700 | 0.296 | 9.31 | 27.31 | 1.67 | 29.84 | 2.480 | 20.912 |
| 800 | 0.290 | 9.45 | 27.40 | 1.86 | 30.35 | 2.781 | 21.751 |
| 900 | 0.285 | 9.56 | 27.46 | 2.01 | 30.73 | 3.086 | 22.390 |
| 1000 | 0.282 | 9.63 | 27.51 | 2.13 | 31.01 | 3.395 | 22.886 |

Under 30 K the mesh is too coarse for the few modes that count.

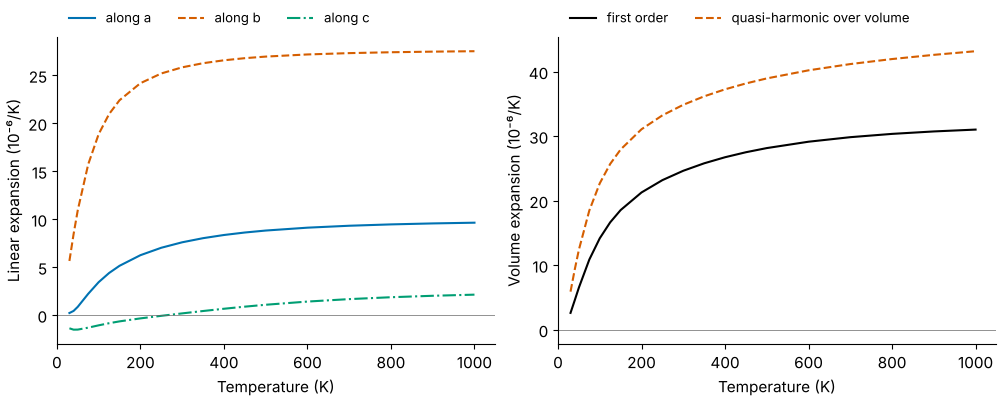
The coefficients of thermal expansion of S3, along the conventional cell's axes to first order (left) and of its volume (right). The quasi-harmonic curve ends where its least free energy leaves the volumes in the fit, or at 1,000 K.

#### The quasi-harmonic approximation over volume

At each of these volumes the cell's shape and the atoms were relaxed in the static potential, and the phonons were calculated again. Energies are in meV per atom, the static one being measured from the static minimum.

| Change (%) | Volume (Å³/atom) | Static energy | Static pressure (GPa) | Lowest mode (THz) | Mean (THz) | Phonons' free energy at 0 K | 300 K | 600 K | 900 K | In the fit |
| --- | --- | --- | --- | --- | --- | --- | --- | --- | --- | --- |
| −3.5 | 10.177 | 1.37 | 1.221 | 0.18 | 19.634 | 121.80 | 102.29 | 42.09 | −48.90 | yes |
| −2.0 | 10.335 | 0.44 | 0.673 | 0.17 | 19.585 | 121.49 | 101.74 | 41.15 | −50.25 | yes |
| −1.0 | 10.440 | 0.11 | 0.330 | 0.17 | 19.554 | 121.30 | 101.42 | 40.64 | −50.97 | yes |
| 0.0 | 10.546 | 0.00 | 0.000 | 0.14 | 19.522 | 121.10 | 101.10 | 40.11 | −51.72 | yes |
| 1.0 | 10.651 | 0.11 | −0.318 | 0.10 | 19.489 | 120.90 | 100.75 | 39.53 | −52.56 | yes |
| 2.0 | 10.757 | 0.41 | −0.614 | 0.14 | 19.455 | 120.69 | 100.35 | 38.86 | −53.52 | yes |
| 3.5 | 10.915 | 1.23 | −1.039 | 0.09 | 19.406 | 120.39 | 99.85 | 38.05 | −54.67 | yes |
| 5.0 | 11.073 | 2.46 | −1.446 | 0.10 | 19.355 | 120.07 | 99.30 | 37.13 | −55.98 | yes |
| 7.0 | 11.284 | 4.71 | −1.971 | 0.12 | 19.286 | 119.64 | 98.58 | 35.95 | −57.66 | yes |
| 9.5 | 11.548 | 8.50 | −2.640 | 0.14 | 19.197 | 119.09 | 97.74 | 34.64 | −59.49 | yes |

The static energy is fitted by a third-order Birch–Murnaghan curve, which gives the calculated pressures within 0.06 GPa, and the phonons' free energy by a parabola, which misses it at 300 K by at most 0.034 meV per atom. Their sum F is least at the equilibrium volume. There B = V·∂²F/∂V², α = (∂s/∂V)/B with s the entropy, and Cp = Cv + T·V·B·α².

| T (K) | Volume (Å³/atom) | B (GPa) | α volume (10⁻⁶/K) | The same to first order | Cp (J/(K mol of atoms)) |
| --- | --- | --- | --- | --- | --- |
| 0 | 10.6530 | 30.8 | 0.0 | 0.0 | 0.000 |
| 50 | 10.6554 | 30.8 | 12.4 | 6.5 | 2.431 |
| 75 | 10.6595 | 30.7 | 18.5 | 10.9 | 3.866 |
| 100 | 10.6650 | 30.7 | 22.7 | 14.2 | 5.170 |
| 125 | 10.6715 | 30.7 | 25.7 | 16.6 | 6.390 |
| 150 | 10.6787 | 30.7 | 27.9 | 18.5 | 7.554 |
| 200 | 10.6945 | 30.6 | 31.1 | 21.3 | 9.729 |
| 250 | 10.7120 | 30.6 | 33.2 | 23.2 | 11.688 |
| 300 | 10.7301 | 30.5 | 34.9 | 24.6 | 13.420 |
| 350 | 10.7490 | 30.4 | 36.2 | 25.8 | 14.934 |
| 400 | 10.7689 | 30.3 | 37.3 | 26.7 | 16.244 |
| 450 | 10.7891 | 30.3 | 38.2 | 27.5 | 17.371 |
| 500 | 10.8100 | 30.2 | 38.9 | 28.1 | 18.337 |
| 600 | 10.8528 | 30.0 | 40.2 | 29.1 | 19.871 |
| 700 | 10.8974 | 29.8 | 41.2 | 29.8 | 21.003 |
| 800 | 10.9426 | 29.6 | 41.9 | 30.3 | 21.851 |
| 900 | 10.9889 | 29.4 | 42.6 | 30.7 | 22.499 |
| 1000 | 11.0362 | 29.1 | 43.2 | 31.0 | 23.005 |

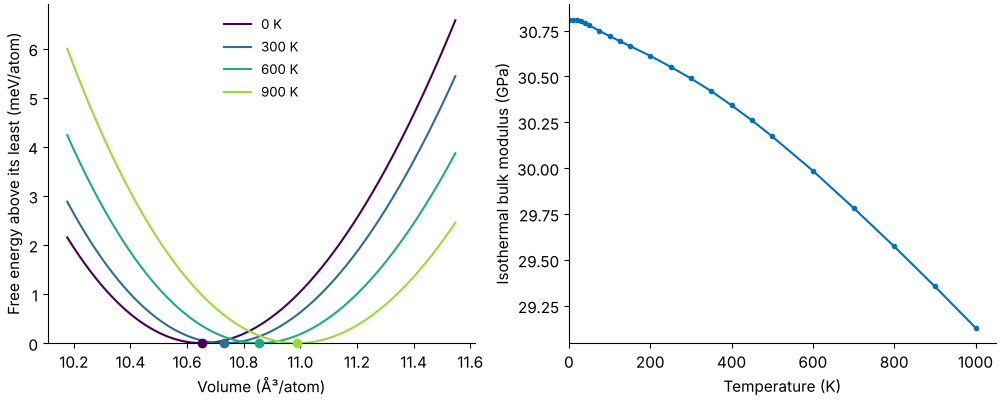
The fitted quasi-harmonic free energy of S3 against volume, each curve measured from its own lowest value, with a dot on each minimum that lies inside the range (left). The bulk modulus is the curvature at the minimum (right).

#### Error bars

The first-order calculation was repeated with a supercell of 1728 atoms, a mesh of 6×6×6 and strains of ±1.0%. Its lowest mode is 0.13 THz. At 300 K the two runs give the following.

| Run | α along a (10⁻⁶/K) | along b | along c | α volume | γ = αBV/Cv | Static B (GPa) | Cp (J/(K mol of atoms)) | Entropy (J/(K mol of atoms)) |
| --- | --- | --- | --- | --- | --- | --- | --- | --- |
| Main | 7.59 | 25.83 | 0.18 | 24.63 | 0.38 | 32.38 | 13.37 | 13.57 |
| Repeated | 17.31 | 27.81 | 4.25 | 32.50 | 0.50 | 32.36 | 13.39 | 13.57 |

The fit over volume was repeated without an outer volume.

| Fit | B (GPa) | α volume (10⁻⁶/K) |
| --- | --- | --- |
| All volumes | 30.49 | 34.86 |
| Without the smallest | 30.16 | 35.38 |
| Without the largest | 30.00 | 35.84 |

The potential was tested against r²SCAN+rVV10 (with parallel spins, and U = 1.60 eV on Mn, from the calculation of U) in a cell of 36 atoms of S3, at rest and with every atom moved at random by about 0.06 Å along each axis, one way and then the opposite way. The part of the forces that changes sign is harmonic, and the part that keeps its sign is anharmonic.

| Part | DFT's rms force (eV/Å) | The potential's over DFT's, by least squares | Rms miss |
| --- | --- | --- | --- |
| Harmonic | 2.0503 | 1.03 | 4% |
| Anharmonic | 0.6061 | 1.05 | 5% |

Scaling each set of constants to match DFT gives a further row. The expansion goes as the cubic constants over the square of the harmonic ones, γ as their plain ratio, B as the harmonic ones, and the entropy as −1.5R times their logarithm.

| Value | Source | Arithmetic | Change |
| --- | --- | --- | --- |
| Volume expansion, first order (10⁻⁶/K) | supercell, mesh and strain | 32.50 − 24.63 | 7.87 |
| Volume expansion, first order (10⁻⁶/K) | the two theories | 34.86 − 24.63 | 10.23 |
| Volume expansion, first order (10⁻⁶/K) | the potential against DFT | 24.63 × (1.03²/1.05 − 1) | 0.26 |
| Volume expansion, quasi-harmonic over volume (10⁻⁶/K) | the two theories | 24.63 − 34.86 | −10.23 |
| Volume expansion, quasi-harmonic over volume (10⁻⁶/K) | the fit's range | 35.84 − 34.86 | 0.98 |
| Volume expansion, quasi-harmonic over volume (10⁻⁶/K) | the potential against DFT | 34.86 × (1.03²/1.05 − 1) | 0.36 |
| Grüneisen parameter, αBV/Cv | supercell, mesh and strain | 0.50 − 0.38 | 0.12 |
| Grüneisen parameter, αBV/Cv | the two theories | 10.23 × 0.0154, which is BV/Cv in 10⁶ K | 0.16 |
| Grüneisen parameter, αBV/Cv | the potential against DFT | 0.38 × (1.03/1.05 − 1) | −0.01 |
| Cp (J/(K mol of atoms)) | supercell, mesh and strain | 13.39 − 13.37 | 0.02 |
| Cp (J/(K mol of atoms)) | the expansion's bar | 2 × 12.91/31.54 × 0.05, which is Cp − Cv; 31.54 is the sum of the principal expansions without their signs | 0.04 |
| Vibrational entropy (J/(K mol of atoms)) | supercell, mesh and strain | 13.57 − 13.57 | 0.00 |
| Vibrational entropy (J/(K mol of atoms)) | the potential against DFT | 1.5R × ln 1.03 | 0.37 |
| Static bulk modulus (GPa) | supercell, mesh and strain | 32.36 − 32.38 | −0.02 |
| Static bulk modulus (GPa) | the potential against DFT | 32.38 × (1/1.03 − 1) | −0.94 |
| Bulk modulus, quasi-harmonic over volume (GPa) | the fit's range | 30.00 − 30.49 | −0.49 |
| Bulk modulus, quasi-harmonic over volume (GPa) | the potential against DFT | 30.49 × (1/1.03 − 1) | −0.89 |

A value's bar is the root of the sum of the squares of its changes, and at least one in the last place that is printed.

### The polymorph's values

| At 300 K | Value | Error bar | The bar covers |
| --- | --- | --- | --- |
| Volume expansion, first order (10⁻⁶/K) | 24.6 | ±12.9 | supercell, mesh and strain; the two theories; the potential against DFT |
| Volume expansion, quasi-harmonic over volume (10⁻⁶/K) | 34.9 | ±10.3 | the two theories; the fit's range; the potential against DFT |
| Grüneisen parameter, αBV/Cv | 0.38 | ±0.20 | supercell, mesh and strain; the two theories; the potential against DFT |
| Cp (J/(K mol of atoms)) | 13.37 | ±0.04 | supercell, mesh and strain; the expansion's bar |
| Vibrational entropy (J/(K mol of atoms)) | 13.57 | ±0.37 | supercell, mesh and strain; the potential against DFT |
| Static bulk modulus (GPa) | 32.4 | ±0.9 | supercell, mesh and strain; the potential against DFT |
| Bulk modulus, quasi-harmonic over volume (GPa) | 30.5 | ±1.0 | the fit's range; the potential against DFT |
| Cp (J/(g K)) | 0.654 | ±0.002 | supercell, mesh and strain; the expansion's bar |
| Debye temperature of the hot limit, from the mean square frequency (K) | 1458 | not calculated | nothing |

The linear expansion of S3 at 300 K, to first order and in 10⁻⁶/K, is:

| Run | Along a | Along b | Along c | Least principal value | Middle | Greatest |
| --- | --- | --- | --- | --- | --- | --- |
| Main | 7.6 | 25.8 | 0.2 | −3.5 | 0.3 | 27.7 |
| Repeated with other settings | 17.3 | 27.8 | 4.3 | −7.4 | 6.1 | 33.8 |

As a test, six supercells were drawn from the harmonic phonons' own distribution of displacements, with zero-point motion. This is the rms force that the harmonic constants miss in them, as a share of the whole, at the first of 100, 300 and 600 K where it passes 40%. The test's supercell is smaller than the phonons', and has harmonic constants of its own. A large share need not shift an element's mean frequency much.

| T (K) | All atoms of S3 | B | O | Mn | Ag |
| --- | --- | --- | --- | --- | --- |
| 600 | 30% | 26% | 33% | 24% | 54% |

No bar covers anharmonicity beyond the quasi-harmonic level or the functional's error. The test against DFT enters only as overall ratios of the forces in a fixed cell, and strains nothing, so the potential's error can be far over these bars, most of all in the bulk modulus. Even at 100 K the two routes give 14.2 and 22.7 × 10⁻⁶/K for S3, so their difference may be partly numerical. The potential has no spins, so magnetic order, its heat capacity and its coupling to the lattice are left out. For Ag in S3 54% of the rms force isn't harmonic at 600 K, so that element's motion is rough from there. No separate long-range electric term is added to the phonons, so the splitting of longitudinal from transverse optical modes is missing at Γ and rough near it. Values above room temperature assume that the phase survives.

## Powder patterns and thermal motion of polymorph S3

DFT here is VASP in r²SCAN+rVV10.

The phonons here are calculated in the learned interatomic potential that was used for the structure search.

A powder pattern is how a laboratory would recognise the phase. The lines' places follow from the cell by Bragg's law, λ = 2d sin θ, and their strengths from the structure factor F = Σ f·exp(−2π² g·U·g)·exp(2πi g·r), summed over the atoms. Here g is the reciprocal vector of length 1/d, r an atom's place, U its tensor of mean square displacements, and f its scattering strength. For X-rays f starts at the atomic number and falls with sin θ/λ, and for neutrons it's a fixed length, which doesn't grow with the atomic number. Both come from standard tables for neutral, natural atoms. The wavelength is set to λ = 1.5406 Å (copper Kα₁) throughout.

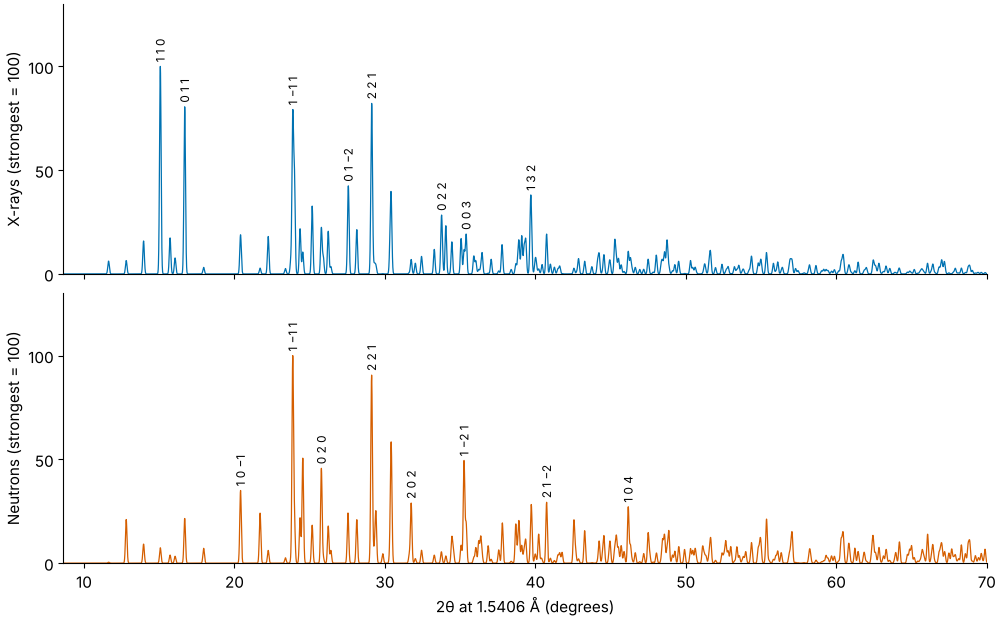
The calculated powder pattern of S3, for X-rays (top) and neutrons (bottom). Lines are given a full width of 0.12°, and some strong peaks are labelled, in the conventional cell of S3, by the reflection that adds the most at their top.

### Polymorph S3

DFT's static cell, in P1, has a = 7.137, b = 7.498 and c = 7.987 Å, with α = 79.3°, β = 72.1° and γ = 66.6°. The thermal strain comes from the learned potential's phonons in twelve strained cells. To first order it is the elastic compliance times Σ E·γ/V, where E is a mode's energy with its zero-point part, γ its Grüneisen tensor and V the volume. At 300 K that gives 0.40%, 0.89% and 0.24% along a, b and c. The cell then has a = 7.165, b = 7.565 and c = 8.006 Å, with α = 79.3°, β = 72.2° and γ = 66.3°, which is 1.4% larger in volume. The fractional coordinates are left as DFT's.

#### Thermal motion

An atom of mass m has U = Σ E·e·e*/(m·ω²), averaged over the mesh's wave vectors and summed over the branches, where E is a mode's energy with its zero-point part and e the atom's part of its eigenvector. These come from the learned potential's harmonic phonons, on a mesh of 8×8×8. A finite mesh misses a little of the longest waves' motion. At 300 K the distinct sites have the following, in Å², with B = 8π²U for the mean.

| Element and Wyckoff letter | x | y | z | Least U | Middle | Greatest | Mean U | B |
| --- | --- | --- | --- | --- | --- | --- | --- | --- |
| B a | 0.4900 | 0.3577 | 0.4565 | 0.0067 | 0.0093 | 0.0144 | 0.0101 | 0.80 |
| B a | 0.7951 | 0.0688 | 0.5646 | 0.0071 | 0.0101 | 0.0157 | 0.0110 | 0.87 |
| B a | 0.3947 | 0.5591 | 0.1992 | 0.0049 | 0.0100 | 0.0121 | 0.0090 | 0.71 |
| B a | 0.6340 | 0.5450 | 0.9068 | 0.0054 | 0.0103 | 0.0154 | 0.0104 | 0.82 |
| B a | 0.4940 | 0.8521 | 0.2882 | 0.0056 | 0.0097 | 0.0141 | 0.0098 | 0.77 |
| B a | 0.3914 | 0.8519 | 0.6077 | 0.0051 | 0.0090 | 0.0130 | 0.0090 | 0.71 |
| B a | 0.2655 | 0.0098 | 0.8773 | 0.0050 | 0.0130 | 0.0139 | 0.0106 | 0.84 |
| B a | 0.2637 | 0.1476 | 0.1537 | 0.0051 | 0.0104 | 0.0146 | 0.0100 | 0.79 |
| B a | 0.0600 | 0.4458 | 0.3071 | 0.0051 | 0.0101 | 0.0119 | 0.0090 | 0.71 |
| B a | 0.8385 | 0.5332 | 0.6015 | 0.0053 | 0.0101 | 0.0163 | 0.0105 | 0.83 |
| B a | 0.8079 | 0.7263 | 0.0091 | 0.0060 | 0.0097 | 0.0158 | 0.0105 | 0.83 |
| B a | 0.0022 | 0.9311 | 0.7930 | 0.0056 | 0.0098 | 0.0135 | 0.0097 | 0.76 |
| O a | 0.9405 | 0.9685 | 0.4213 | 0.0084 | 0.0086 | 0.0193 | 0.0121 | 0.96 |
| O a | 0.8236 | 0.0460 | 0.7286 | 0.0075 | 0.0104 | 0.0225 | 0.0135 | 1.06 |
| O a | 0.3188 | 0.4906 | 0.5562 | 0.0061 | 0.0080 | 0.0224 | 0.0122 | 0.96 |
| O a | 0.5312 | 0.3837 | 0.2750 | 0.0058 | 0.0117 | 0.0177 | 0.0118 | 0.93 |
| O a | 0.6039 | 0.2002 | 0.5426 | 0.0070 | 0.0185 | 0.0315 | 0.0190 | 1.50 |
| O a | 0.4388 | 0.5559 | 0.0136 | 0.0047 | 0.0110 | 0.0222 | 0.0126 | 1.00 |
| O a | 0.0602 | 0.0482 | 0.8853 | 0.0055 | 0.0126 | 0.0227 | 0.0136 | 1.07 |
| O a | 0.1896 | 0.8502 | 0.6323 | 0.0047 | 0.0085 | 0.0137 | 0.0090 | 0.71 |
| O a | 0.4276 | 0.9086 | 0.7442 | 0.0053 | 0.0108 | 0.0276 | 0.0146 | 1.15 |
| O a | 0.6880 | 0.8291 | 0.1521 | 0.0059 | 0.0118 | 0.0291 | 0.0156 | 1.23 |
| O a | 0.3682 | 0.7386 | 0.2698 | 0.0065 | 0.0084 | 0.0129 | 0.0093 | 0.73 |
| O a | 0.5426 | 0.8003 | 0.4583 | 0.0057 | 0.0098 | 0.0197 | 0.0117 | 0.93 |
| O a | 0.3264 | 0.0696 | 0.9950 | 0.0046 | 0.0188 | 0.0303 | 0.0179 | 1.41 |
| O a | 0.7751 | 0.5708 | 0.9720 | 0.0100 | 0.0129 | 0.0201 | 0.0143 | 1.13 |
| O a | 0.6815 | 0.4959 | 0.7376 | 0.0052 | 0.0104 | 0.0233 | 0.0129 | 1.02 |
| O a | 0.9172 | 0.6622 | 0.6188 | 0.0060 | 0.0096 | 0.0187 | 0.0114 | 0.90 |
| O a | 0.1547 | 0.5808 | 0.2865 | 0.0052 | 0.0086 | 0.0150 | 0.0096 | 0.76 |
| O a | 0.1194 | 0.3373 | 0.1661 | 0.0055 | 0.0127 | 0.0181 | 0.0121 | 0.96 |
| O a | 0.9109 | 0.4266 | 0.4541 | 0.0057 | 0.0105 | 0.0288 | 0.0150 | 1.18 |
| O a | 0.9826 | 0.7632 | 0.9086 | 0.0070 | 0.0135 | 0.0165 | 0.0123 | 0.97 |
| O a | 0.3516 | 0.0573 | 0.2867 | 0.0070 | 0.0117 | 0.0203 | 0.0130 | 1.03 |
| Mn a | 0.1338 | 0.7243 | 0.4713 | 0.0041 | 0.0071 | 0.0087 | 0.0066 | 0.52 |
| Ag a | 0.2748 | 0.4464 | 0.8475 | 0.0079 | 0.0222 | 0.0271 | 0.0191 | 1.51 |
| Ag a | 0.8124 | 0.0859 | 0.1685 | 0.0088 | 0.0244 | 0.0281 | 0.0204 | 1.61 |

| T (K) | Mean U of B | Mean U of O | Mean U of Mn | Mean U of Ag |
| --- | --- | --- | --- | --- |
| 0 | 0.0030 | 0.0035 | 0.0013 | 0.0024 |
| 100 | 0.0047 | 0.0057 | 0.0027 | 0.0069 |
| 200 | 0.0072 | 0.0092 | 0.0046 | 0.0133 |
| 300 | 0.0100 | 0.0130 | 0.0066 | 0.0197 |
| 400 | 0.0128 | 0.0170 | 0.0087 | 0.0263 |
| 600 | 0.0186 | 0.0250 | 0.0129 | 0.0393 |
| 900 | 0.0274 | 0.0371 | 0.0193 | 0.0589 |

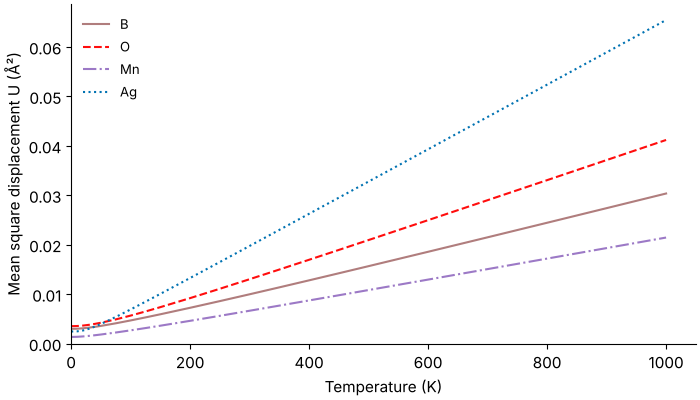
The harmonic mean square displacement along one direction in S3, averaged over directions and over each element's atoms. What remains at 0 K is zero-point motion.

#### The strongest X-ray line, worked through

For 1 1 0, d = 5.8737 Å, so 2θ = 15.07° and sin θ/λ = 0.0851 per Å. Each element's sum is over its atoms in the calculated cell of 36, and holds their phases and thermal factors.

| Element | f (electrons) | Sum, real part | Imaginary part |
| --- | --- | --- | --- |
| B | 4.28 | −0.667 | 2.437 |
| O | 7.44 | 0.302 | 0.916 |
| Mn | 23.16 | 0.625 | −0.774 |
| Ag | 44.70 | 0.613 | −1.557 |

Adding f times each sum gives |F| = 81.5 electrons. The line's strength is |F|² times the number of equivalent reflections, 2, times the Lorentz and polarisation factor (1 + cos²2θ)/(sin²θ·cos θ) = 113.3. Neutrons have the same form without the factor 1 + cos²2θ.

#### Lines

From 2θ = 3.1° to 70°, 282 distinct reflections reach 1% of the strongest for X-rays or for neutrons. These are the 150 strongest. Reflections that overlap are listed apart.

| h k l | d (Å) | 2θ (°) | Equivalents | X-ray F (electrons) | X-ray strength (strongest = 100) | Neutron F (fm) | Neutron strength (strongest = 100) |
| --- | --- | --- | --- | --- | --- | --- | --- |
| 0 0 1 | 7.6014 | 11.63 | 2 | 15.6 | 6.2 | 2.3 | 0.5 |
| 0 1 0 | 6.9076 | 12.81 | 2 | 17.6 | 6.5 | 17.1 | 21.4 |
| 1 0 0 | 6.3395 | 13.96 | 2 | 30.0 | 15.9 | 12.3 | 9.3 |
| 1 1 0 | 5.8737 | 15.07 | 2 | 81.5 | 100.0 | 11.9 | 7.5 |
| 1 0 1 | 5.6331 | 15.72 | 2 | 35.5 | 17.4 | 9.0 | 4.0 |
| 1 1 1 | 5.5168 | 16.05 | 2 | 24.1 | 7.7 | 8.5 | 3.4 |
| 0 1 1 | 5.3071 | 16.69 | 2 | 81.2 | 80.5 | 22.5 | 21.9 |
| 0 1 −1 | 4.9372 | 17.95 | 2 | 17.3 | 3.2 | 13.9 | 7.3 |
| 1 0 −1 | 4.3493 | 20.40 | 2 | 48.4 | 18.9 | 34.9 | 35.7 |
| 1 1 −1 | 4.0918 | 21.70 | 2 | 19.9 | 2.8 | 30.7 | 24.6 |
| 1 −1 0 | 3.9937 | 22.24 | 2 | 51.7 | 18.1 | 15.9 | 6.3 |
| 1 1 2 | 3.7439 | 23.75 | 2 | 32.3 | 6.1 | 6.4 | 0.9 |
| 1 −1 1 | 3.7245 | 23.87 | 2 | 113.0 | 74.4 | 67.9 | 100.0 |
| 1 0 2 | 3.7073 | 23.98 | 2 | 88.7 | 45.4 | 30.8 | 20.4 |
| 1 2 0 | 3.6514 | 24.36 | 2 | 62.4 | 21.8 | 32.6 | 22.2 |
| 1 2 1 | 3.6246 | 24.54 | 2 | 43.7 | 10.5 | 50.1 | 51.5 |
| 2 1 1 | 3.5361 | 25.16 | 2 | 79.2 | 32.7 | 30.8 | 18.6 |
| 0 2 0 | 3.4538 | 25.77 | 2 | 66.8 | 22.1 | 49.8 | 46.5 |
| 0 1 2 | 3.4367 | 25.90 | 2 | 40.4 | 8.0 | 11.7 | 2.5 |
| 2 1 0 | 3.3947 | 26.23 | 2 | 65.6 | 20.6 | 31.7 | 18.2 |
| −1 1 1 | 3.3726 | 26.41 | 2 | 27.3 | 3.5 | 18.6 | 6.2 |
| 2 0 1 | 3.2362 | 27.54 | 2 | 46.6 | 9.4 | 36.2 | 21.6 |
| 0 1 −2 | 3.2325 | 27.57 | 2 | 88.8 | 33.9 | 11.3 | 2.1 |
| 2 0 0 | 3.1697 | 28.13 | 2 | 71.9 | 21.3 | 36.7 | 21.3 |
| 2 2 1 | 3.0660 | 29.10 | 2 | 113.2 | 49.1 | 65.9 | 64.5 |
| 0 2 −1 | 3.0620 | 29.14 | 2 | 101.4 | 39.3 | 48.0 | 34.1 |
| 2 1 2 | 3.0460 | 29.30 | 2 | 34.4 | 4.5 | 21.2 | 6.6 |
| 1 2 −1 | 3.0358 | 29.40 | 2 | 32.2 | 3.9 | 41.2 | 24.7 |
| 1 2 2 | 2.9902 | 29.86 | 2 | 6.3 | 0.1 | 18.1 | 4.6 |
| 1 0 −2 | 2.9430 | 30.35 | 2 | 61.3 | 13.2 | 22.6 | 7.0 |
| 2 2 0 | 2.9369 | 30.41 | 2 | 93.0 | 30.1 | 56.8 | 44.1 |
| 1 −1 2 | 2.9349 | 30.43 | 2 | 30.7 | 3.3 | 31.3 | 13.3 |
| 2 0 2 | 2.8166 | 31.74 | 2 | 46.7 | 6.9 | 48.2 | 29.3 |
| 2 1 −1 | 2.7930 | 32.02 | 2 | 40.7 | 5.2 | 13.4 | 2.2 |
| 2 2 2 | 2.7584 | 32.43 | 2 | 52.7 | 8.4 | 22.9 | 6.3 |
| 2 0 −1 | 2.6901 | 33.28 | 2 | 64.1 | 11.8 | 18.5 | 3.9 |
| 0 2 2 | 2.6535 | 33.75 | 2 | 88.3 | 21.7 | 22.1 | 5.5 |
| 1 −2 0 | 2.6498 | 33.80 | 2 | 58.6 | 9.5 | 3.1 | 0.1 |
| 1 1 3 | 2.6312 | 34.05 | 2 | 92.2 | 23.2 | 17.8 | 3.5 |
| −1 1 2 | 2.6015 | 34.45 | 2 | 76.2 | 15.5 | 33.7 | 12.3 |
| 1 0 3 | 2.5940 | 34.55 | 2 | 0.8 | 0.0 | 23.8 | 6.1 |
| 2 −1 1 | 2.5573 | 35.06 | 2 | 81.6 | 17.1 | 28.9 | 8.8 |
| 1 −2 1 | 2.5435 | 35.26 | 2 | 65.9 | 11.0 | 68.2 | 48.3 |
| 0 0 3 | 2.5338 | 35.40 | 2 | 86.9 | 18.9 | 43.0 | 19.1 |
| 2 2 −1 | 2.4991 | 35.91 | 2 | 59.2 | 8.5 | 16.7 | 2.8 |
| 1 3 1 | 2.4900 | 36.04 | 2 | 50.4 | 6.1 | 27.6 | 7.6 |
| 1 3 0 | 2.4774 | 36.23 | 2 | 30.0 | 2.1 | 32.8 | 10.6 |
| 0 2 −2 | 2.4686 | 36.36 | 2 | 31.4 | 2.3 | 35.4 | 12.3 |
| −1 2 1 | 2.4627 | 36.46 | 2 | 64.6 | 9.8 | 19.2 | 3.6 |
| 0 1 3 | 2.4366 | 36.86 | 2 | 12.4 | 0.4 | 29.9 | 8.5 |
| 2 1 3 | 2.4239 | 37.06 | 2 | 55.8 | 7.1 | 14.1 | 1.9 |
| 2 3 1 | 2.3925 | 37.56 | 2 | 25.7 | 1.5 | 26.5 | 6.5 |
| 1 2 −2 | 2.3795 | 37.78 | 2 | 73.4 | 11.7 | 2.2 | 0.0 |
| 3 1 1 | 2.3779 | 37.80 | 2 | 35.1 | 2.7 | 46.5 | 19.7 |
| 0 1 −3 | 2.3250 | 38.70 | 2 | 48.5 | 4.8 | 46.7 | 19.1 |
| 3 2 1 | 2.3162 | 38.85 | 2 | 54.6 | 6.1 | 25.7 | 5.8 |
| 2 3 0 | 2.3124 | 38.92 | 2 | 78.1 | 12.4 | 44.8 | 17.4 |
| 0 3 0 | 2.3025 | 39.09 | 2 | 95.3 | 18.3 | 31.8 | 8.7 |
| −2 1 1 | 2.2936 | 39.25 | 2 | 78.5 | 12.3 | 26.9 | 6.2 |
| 2 2 3 | 2.2876 | 39.36 | 2 | 79.7 | 12.6 | 36.0 | 11.0 |
| 3 1 2 | 2.2704 | 39.67 | 2 | 80.3 | 12.6 | 7.6 | 0.5 |
| 1 3 2 | 2.2689 | 39.69 | 2 | 96.4 | 18.1 | 33.5 | 9.4 |
| 1 −1 3 | 2.2662 | 39.74 | 2 | 73.0 | 10.4 | 48.2 | 19.4 |
| 2 3 2 | 2.2531 | 39.98 | 2 | 53.8 | 5.6 | 22.3 | 4.1 |
| 0 3 1 | 2.2493 | 40.05 | 2 | 48.6 | 4.5 | 10.6 | 0.9 |
| 1 3 −1 | 2.2406 | 40.22 | 2 | 35.7 | 2.4 | 41.7 | 14.2 |
| 1 −2 2 | 2.2286 | 40.44 | 2 | 49.1 | 4.5 | 11.2 | 1.0 |
| 2 1 −2 | 2.2128 | 40.74 | 2 | 102.2 | 19.2 | 61.2 | 29.9 |
| 3 2 0 | 2.1998 | 40.99 | 2 | 51.0 | 4.7 | 17.5 | 2.4 |
| 1 0 −3 | 2.1685 | 41.62 | 2 | 46.2 | 3.7 | 25.3 | 4.9 |
| 0 3 −1 | 2.1606 | 41.77 | 2 | 9.3 | 0.2 | 26.3 | 5.3 |
| −1 2 2 | 2.1226 | 42.56 | 2 | 40.5 | 2.7 | 52.8 | 20.6 |
| 0 2 3 | 2.1175 | 42.67 | 2 | 7.3 | 0.1 | 28.7 | 6.1 |
| 1 1 −3 | 2.1080 | 42.87 | 2 | 66.7 | 7.3 | 16.9 | 2.1 |
| 3 0 2 | 2.0892 | 43.27 | 2 | 61.7 | 6.1 | 47.1 | 15.9 |
| 3 3 1 | 2.0504 | 44.13 | 2 | 61.6 | 5.8 | 11.1 | 0.9 |
| 2 2 −2 | 2.0459 | 44.23 | 2 | 77.7 | 9.2 | 39.5 | 10.8 |
| 0 3 2 | 2.0358 | 44.47 | 2 | 26.0 | 1.0 | 25.0 | 4.3 |
| −1 1 3 | 2.0319 | 44.56 | 2 | 77.5 | 9.0 | 42.8 | 12.5 |
| 3 1 −1 | 2.0145 | 44.96 | 2 | 58.5 | 5.1 | 36.9 | 9.1 |
| 3 3 2 | 2.0021 | 45.26 | 2 | 57.0 | 4.7 | 21.8 | 3.2 |
| 3 2 3 | 2.0009 | 45.28 | 2 | 89.2 | 11.5 | 24.4 | 4.0 |
| 2 −2 0 | 1.9969 | 45.38 | 2 | 69.1 | 6.9 | 43.9 | 12.7 |
| 2 −2 1 | 1.9910 | 45.52 | 2 | 69.9 | 7.0 | 22.7 | 3.4 |
| 2 −1 3 | 1.9835 | 45.71 | 2 | 51.7 | 3.8 | 33.7 | 7.4 |
| 0 2 −3 | 1.9758 | 45.89 | 2 | 29.1 | 1.2 | 29.7 | 5.7 |
| 1 0 4 | 1.9646 | 46.17 | 2 | 88.1 | 10.8 | 65.5 | 27.5 |
| −2 1 2 | 1.9589 | 46.31 | 2 | 71.9 | 7.1 | 35.8 | 8.2 |
| 1 −3 0 | 1.9460 | 46.64 | 2 | 48.3 | 3.2 | 28.5 | 5.1 |
| 1 3 −2 | 1.9242 | 47.20 | 2 | 41.2 | 2.2 | 27.6 | 4.7 |
| 3 0 −1 | 1.9129 | 47.49 | 2 | 73.7 | 7.1 | 48.6 | 14.5 |
| 1 −3 1 | 1.8933 | 48.02 | 2 | 59.5 | 4.5 | 11.7 | 0.8 |
| 1 2 −3 | 1.8920 | 48.05 | 2 | 63.2 | 5.1 | 26.8 | 4.3 |
| −1 3 1 | 1.8772 | 48.45 | 2 | 41.7 | 2.2 | 31.0 | 5.7 |
| 2 4 1 | 1.8734 | 48.56 | 2 | 61.6 | 4.7 | 34.6 | 7.1 |
| 2 2 4 | 1.8720 | 48.60 | 2 | 72.6 | 6.5 | 36.3 | 7.8 |
| 0 1 4 | 1.8672 | 48.73 | 2 | 69.6 | 6.0 | 11.9 | 0.8 |
| 1 2 4 | 1.8662 | 48.76 | 2 | 93.4 | 10.7 | 34.0 | 6.8 |
| 2 −2 2 | 1.8623 | 48.87 | 2 | 53.1 | 3.4 | 48.9 | 13.9 |
| 1 4 0 | 1.8481 | 49.27 | 2 | 61.1 | 4.5 | 31.9 | 5.9 |
| 3 3 3 | 1.8389 | 49.53 | 2 | 51.7 | 3.2 | 37.2 | 7.9 |
| 2 4 0 | 1.8257 | 49.91 | 2 | 14.7 | 0.3 | 34.5 | 6.7 |
| 2 4 2 | 1.8123 | 50.31 | 2 | 74.9 | 6.4 | 35.7 | 7.1 |
| 3 −1 2 | 1.8073 | 50.46 | 2 | 51.8 | 3.0 | 33.4 | 6.1 |
| 1 −1 4 | 1.8021 | 50.61 | 2 | 52.4 | 3.1 | 35.1 | 6.8 |
| −1 2 3 | 1.7856 | 51.11 | 2 | 15.4 | 0.3 | 38.4 | 8.0 |
| 0 3 3 | 1.7690 | 51.63 | 2 | 63.4 | 4.3 | 14.5 | 1.1 |
| 4 2 2 | 1.7681 | 51.66 | 2 | 56.3 | 3.4 | 41.2 | 9.0 |
| 1 −3 2 | 1.7447 | 52.40 | 2 | 66.8 | 4.7 | 30.5 | 4.8 |
| 3 4 1 | 1.7375 | 52.63 | 2 | 13.7 | 0.2 | 40.9 | 8.6 |
| 3 2 4 | 1.7320 | 52.82 | 2 | 45.0 | 2.1 | 31.6 | 5.1 |
| 0 4 0 | 1.7269 | 52.98 | 2 | 12.2 | 0.2 | 39.9 | 8.1 |
| 3 4 2 | 1.7147 | 53.39 | 2 | 45.5 | 2.1 | 39.9 | 8.0 |
| 4 2 0 | 1.6973 | 53.98 | 2 | 4.4 | 0.0 | 33.7 | 5.6 |
| −2 2 2 | 1.6863 | 54.36 | 2 | 38.8 | 1.4 | 29.4 | 4.2 |
| 3 4 0 | 1.6736 | 54.81 | 2 | 45.8 | 2.0 | 33.8 | 5.5 |
| 4 2 3 | 1.6708 | 54.91 | 2 | 21.6 | 0.4 | 32.3 | 5.0 |
| 2 −2 3 | 1.6689 | 54.98 | 2 | 66.8 | 4.2 | 38.0 | 6.9 |
| 3 −1 3 | 1.6588 | 55.34 | 2 | 77.3 | 5.5 | 37.0 | 6.5 |
| 0 4 −1 | 1.6582 | 55.36 | 2 | 58.2 | 3.1 | 48.7 | 11.3 |
| 1 3 4 | 1.6574 | 55.39 | 2 | 51.4 | 2.4 | 32.8 | 5.1 |
| 0 3 −3 | 1.6457 | 55.82 | 2 | 75.3 | 5.1 | 19.9 | 1.9 |
| 3 0 4 | 1.6379 | 56.11 | 2 | 76.7 | 5.2 | 34.7 | 5.6 |
| 1 3 −3 | 1.6318 | 56.34 | 2 | 34.0 | 1.0 | 33.3 | 5.1 |
| 4 3 0 | 1.6127 | 57.06 | 2 | 80.1 | 5.5 | 54.0 | 13.2 |
| 2 1 5 | 1.5833 | 58.22 | 2 | 61.4 | 3.1 | 35.0 | 5.4 |
| 3 −2 2 | 1.5337 | 60.30 | 2 | 59.7 | 2.7 | 36.0 | 5.4 |
| 4 4 2 | 1.5330 | 60.33 | 2 | 18.9 | 0.3 | 34.8 | 5.0 |
| 0 4 −2 | 1.5310 | 60.42 | 2 | 72.4 | 4.0 | 38.3 | 6.1 |
| 4 4 1 | 1.5298 | 60.47 | 2 | 76.0 | 4.3 | 45.3 | 8.5 |
| 2 3 −3 | 1.5220 | 60.81 | 2 | 55.3 | 2.3 | 39.5 | 6.4 |
| 2 5 1 | 1.5126 | 61.23 | 2 | 45.9 | 1.5 | 42.6 | 7.4 |
| 3 2 5 | 1.4881 | 62.35 | 2 | 7.7 | 0.0 | 34.8 | 4.8 |
| 4 3 −1 | 1.4862 | 62.44 | 2 | 63.2 | 2.8 | 55.0 | 12.0 |
| 3 5 2 | 1.4546 | 63.95 | 2 | 26.2 | 0.5 | 35.8 | 4.9 |
| 3 0 −3 | 1.4498 | 64.19 | 2 | 34.2 | 0.8 | 37.9 | 5.4 |
| 4 −1 2 | 1.4497 | 64.20 | 2 | 45.9 | 1.4 | 35.1 | 4.7 |
| −2 3 2 | 1.4364 | 64.86 | 2 | 18.1 | 0.2 | 33.9 | 4.3 |
| 4 −1 0 | 1.4337 | 65.00 | 2 | 26.2 | 0.4 | 47.4 | 8.4 |
| 1 3 5 | 1.4130 | 66.07 | 2 | 80.4 | 4.0 | 59.6 | 12.9 |
| −2 1 4 | 1.4065 | 66.41 | 2 | 70.4 | 3.0 | 35.8 | 4.6 |
| 1 0 −5 | 1.3990 | 66.82 | 2 | 67.9 | 2.8 | 35.1 | 4.4 |
| 1 4 −3 | 1.3952 | 67.02 | 2 | 77.3 | 3.6 | 38.1 | 5.2 |
| 5 1 1 | 1.3869 | 67.48 | 2 | 30.2 | 0.5 | 37.4 | 5.0 |
| 4 −1 3 | 1.3835 | 67.67 | 2 | 11.2 | 0.1 | 44.3 | 6.9 |
| −3 2 2 | 1.3721 | 68.30 | 2 | 59.2 | 2.0 | 45.4 | 7.2 |
| 5 2 0 | 1.3642 | 68.76 | 2 | 70.6 | 2.8 | 48.5 | 8.1 |
| 4 2 5 | 1.3625 | 68.85 | 2 | 71.0 | 2.9 | 44.8 | 6.9 |
| 1 −2 5 | 1.3492 | 69.63 | 2 | 36.6 | 0.7 | 36.8 | 4.6 |
| 4 0 −2 | 1.3450 | 69.88 | 2 | 13.4 | 0.1 | 39.7 | 5.3 |

### Limits

As a test, six supercells were drawn from the harmonic phonons' own distribution of displacements, with zero-point motion. This is the rms force that the harmonic constants miss in them, as a share of the whole, at the first of 100, 300 and 600 K where it passes 40%. The test's supercell is smaller than the phonons', and has harmonic constants of its own. A large share need not shift an element's mean frequency much.

| T (K) | All atoms of S3 | B | O | Mn | Ag |
| --- | --- | --- | --- | --- | --- |
| 600 | 30% | 26% | 33% | 24% | 54% |

Texture, absorption, anomalous scattering and diffuse scattering are left out. The neutron pattern is the nuclei's alone, with no magnetic lines. Neutrons are strongly absorbed by natural B, and that absorption is left out. For Ag in S3 54% of the rms force isn't harmonic at 600 K, so that element's motion is rough from there. No separate long-range electric term is added to the phonons, so the splitting of longitudinal from transverse optical modes is missing at Γ and rough near it. Fluorescence from Mn would raise the background at this wavelength (copper Kα₁).



Further known sources of error: the form of the fit or interpolation.

## Local structure and the atoms' vibrations of polymorph S3

The phonons here are calculated in the learned interatomic potential that was used for the structure search.

Total scattering and X-ray absorption fine structure see distances between atoms, blurred by vibration. Neighbours tend to move together, so the blur is less than their separate motions would give. For two atoms joined by the unit vector d, the mean square relative displacement is σ² = d·U₁·d + d·U₂·d − 2⟨(d·u₁)(d·u₂)⟩, where U is an atom's own mean square displacement and the last term is summed over all the phonons with their phases.

### Polymorph S3

The phonons are the learned potential's, from a supercell of 3600 atoms and a mesh of 8×8×8 wave vectors. Distances are those of its static structure, with no thermal expansion.

#### Near contacts

Each row is a set of contacts that symmetry makes equal, in the first shell of its two elements. Two elements are listed if their shortest distance is within 1.25 times the larger of their nearest-neighbour distances. A shell ends at the widest gap in their distances that begins within 1.35 times the shortest. σ² is in Å². The last column is the share of the two atoms' separate motion at 300 K that their moving together removes.

| Pair | Length (Å) | In the primitive cell | σ² at 20 K | σ² at 100 K | σ² at 200 K | σ² at 300 K | σ² at 450 K | σ² at 600 K | Correlation |
| --- | --- | --- | --- | --- | --- | --- | --- | --- | --- |
| B–O | 1.335 | 1 | 0.0019 | 0.0019 | 0.0019 | 0.0019 | 0.0020 | 0.0021 | 92% |
| B–O | 1.337 | 1 | 0.0019 | 0.0019 | 0.0019 | 0.0019 | 0.0020 | 0.0022 | 83% |
| B–O | 1.344 | 1 | 0.0020 | 0.0020 | 0.0020 | 0.0021 | 0.0021 | 0.0023 | 90% |
| B–O | 1.347 | 1 | 0.0019 | 0.0019 | 0.0020 | 0.0020 | 0.0021 | 0.0023 | 88% |
| B–O | 1.348 | 1 | 0.0020 | 0.0020 | 0.0020 | 0.0020 | 0.0021 | 0.0022 | 86% |
| B–O | 1.352 | 1 | 0.0020 | 0.0020 | 0.0020 | 0.0020 | 0.0021 | 0.0023 | 87% |
| B–O | 1.353 | 1 | 0.0019 | 0.0019 | 0.0020 | 0.0020 | 0.0021 | 0.0023 | 85% |
| B–O | 1.355 | 1 | 0.0020 | 0.0020 | 0.0020 | 0.0021 | 0.0022 | 0.0023 | 90% |
| B–O | 1.355 | 1 | 0.0020 | 0.0020 | 0.0020 | 0.0021 | 0.0022 | 0.0023 | 91% |
| B–O | 1.356 | 1 | 0.0020 | 0.0020 | 0.0020 | 0.0021 | 0.0021 | 0.0023 | 92% |
| B–O | 1.359 | 1 | 0.0020 | 0.0021 | 0.0021 | 0.0021 | 0.0022 | 0.0024 | 87% |
| B–O | 1.360 | 1 | 0.0021 | 0.0021 | 0.0021 | 0.0021 | 0.0022 | 0.0024 | 84% |
| B–O | 1.360 | 1 | 0.0020 | 0.0020 | 0.0020 | 0.0021 | 0.0022 | 0.0024 | 80% |
| B–O | 1.366 | 1 | 0.0020 | 0.0020 | 0.0020 | 0.0021 | 0.0022 | 0.0023 | 83% |
| B–O | 1.368 | 1 | 0.0021 | 0.0021 | 0.0021 | 0.0021 | 0.0022 | 0.0024 | 87% |
| B–O | 1.368 | 1 | 0.0021 | 0.0021 | 0.0021 | 0.0021 | 0.0022 | 0.0024 | 81% |
| B–O | 1.370 | 1 | 0.0021 | 0.0021 | 0.0021 | 0.0021 | 0.0022 | 0.0024 | 83% |
| B–O | 1.371 | 1 | 0.0021 | 0.0021 | 0.0021 | 0.0022 | 0.0023 | 0.0025 | 86% |
| B–O | 1.373 | 1 | 0.0021 | 0.0021 | 0.0021 | 0.0022 | 0.0023 | 0.0025 | 91% |
| B–O | 1.374 | 1 | 0.0021 | 0.0021 | 0.0021 | 0.0021 | 0.0022 | 0.0024 | 86% |
| B–O | 1.376 | 1 | 0.0021 | 0.0021 | 0.0021 | 0.0021 | 0.0023 | 0.0024 | 84% |
| B–O | 1.378 | 1 | 0.0021 | 0.0021 | 0.0022 | 0.0022 | 0.0023 | 0.0025 | 87% |
| B–O | 1.385 | 1 | 0.0023 | 0.0023 | 0.0023 | 0.0023 | 0.0025 | 0.0027 | 87% |
| B–O | 1.386 | 1 | 0.0022 | 0.0022 | 0.0022 | 0.0022 | 0.0023 | 0.0026 | 90% |
| B–O | 1.388 | 1 | 0.0022 | 0.0022 | 0.0022 | 0.0023 | 0.0024 | 0.0026 | 88% |
| B–O | 1.389 | 1 | 0.0022 | 0.0022 | 0.0022 | 0.0022 | 0.0024 | 0.0026 | 82% |
| B–O | 1.398 | 1 | 0.0023 | 0.0023 | 0.0023 | 0.0023 | 0.0025 | 0.0027 | 87% |
| B–O | 1.417 | 1 | 0.0024 | 0.0024 | 0.0024 | 0.0025 | 0.0026 | 0.0029 | 88% |
| B–O | 1.421 | 1 | 0.0024 | 0.0024 | 0.0024 | 0.0024 | 0.0026 | 0.0029 | 77% |
| B–O | 1.443 | 1 | 0.0026 | 0.0026 | 0.0027 | 0.0028 | 0.0030 | 0.0034 | 89% |
| B–O | 1.445 | 1 | 0.0025 | 0.0025 | 0.0026 | 0.0027 | 0.0029 | 0.0032 | 81% |
| B–O | 1.447 | 1 | 0.0027 | 0.0027 | 0.0027 | 0.0028 | 0.0031 | 0.0034 | 88% |
| B–O | 1.450 | 1 | 0.0026 | 0.0026 | 0.0027 | 0.0027 | 0.0030 | 0.0033 | 85% |
| B–O | 1.464 | 1 | 0.0027 | 0.0027 | 0.0028 | 0.0029 | 0.0031 | 0.0035 | 88% |
| B–O | 1.474 | 1 | 0.0029 | 0.0029 | 0.0030 | 0.0031 | 0.0035 | 0.0040 | 81% |
| B–O | 1.477 | 1 | 0.0028 | 0.0028 | 0.0029 | 0.0030 | 0.0033 | 0.0038 | 83% |
| B–O | 1.503 | 1 | 0.0031 | 0.0031 | 0.0032 | 0.0034 | 0.0039 | 0.0045 | 81% |
| B–O | 1.537 | 1 | 0.0034 | 0.0034 | 0.0035 | 0.0037 | 0.0042 | 0.0050 | 68% |
| B–O | 1.580 | 1 | 0.0040 | 0.0040 | 0.0042 | 0.0047 | 0.0057 | 0.0069 | 72% |
| Mn–O | 1.800 | 1 | 0.0019 | 0.0020 | 0.0020 | 0.0022 | 0.0026 | 0.0031 | 85% |
| Mn–O | 1.865 | 1 | 0.0023 | 0.0023 | 0.0025 | 0.0028 | 0.0035 | 0.0043 | 82% |
| Mn–O | 1.878 | 1 | 0.0022 | 0.0023 | 0.0025 | 0.0028 | 0.0035 | 0.0043 | 81% |
| Mn–O | 1.916 | 1 | 0.0023 | 0.0023 | 0.0025 | 0.0029 | 0.0036 | 0.0044 | 75% |
| Mn–O | 1.941 | 1 | 0.0023 | 0.0024 | 0.0026 | 0.0030 | 0.0038 | 0.0048 | 76% |
| Mn–O | 1.953 | 1 | 0.0026 | 0.0026 | 0.0029 | 0.0034 | 0.0043 | 0.0054 | 74% |
| Ag–O | 2.241 | 1 | 0.0029 | 0.0032 | 0.0041 | 0.0053 | 0.0073 | 0.0094 | 64% |
| Ag–O | 2.355 | 1 | 0.0041 | 0.0059 | 0.0093 | 0.0131 | 0.0189 | 0.0248 | 54% |
| Ag–O | 2.378 | 1 | 0.0040 | 0.0053 | 0.0081 | 0.0112 | 0.0161 | 0.0211 | 53% |
| Ag–O | 2.417 | 1 | 0.0040 | 0.0056 | 0.0088 | 0.0122 | 0.0177 | 0.0232 | 56% |
| Ag–O | 2.420 | 1 | 0.0041 | 0.0064 | 0.0104 | 0.0147 | 0.0214 | 0.0282 | 41% |
| Ag–O | 2.428 | 1 | 0.0045 | 0.0066 | 0.0106 | 0.0149 | 0.0216 | 0.0284 | 58% |
| Ag–O | 2.464 | 1 | 0.0047 | 0.0069 | 0.0110 | 0.0156 | 0.0227 | 0.0299 | 59% |
| Ag–O | 2.515 | 1 | 0.0044 | 0.0060 | 0.0092 | 0.0129 | 0.0186 | 0.0245 | 41% |

Where a shell is narrow, a measurement sees its thermal σ² and the static variance of its lengths added together. By kind, and split at any gap of over 0.2 Å, these are:

| Pair | Contacts in the primitive cell | Mean length (Å) | Static variance (Å²) | Thermal σ² at 20 K (Å²) | At 300 K | Range of lengths (Å) | Range of σ² at 300 K |
| --- | --- | --- | --- | --- | --- | --- | --- |
| B–O | 39 | 1.398 | 0.0032 | 0.0023 | 0.0024 | 1.335 to 1.580 | 0.0019 to 0.0047 |
| Mn–O | 6 | 1.892 | 0.0027 | 0.0023 | 0.0029 | 1.800 to 1.953 | 0.0022 to 0.0034 |
| Ag–O | 8 | 2.402 | 0.0058 | 0.0041 | 0.0125 | 2.241 to 2.515 | 0.0053 to 0.0156 |

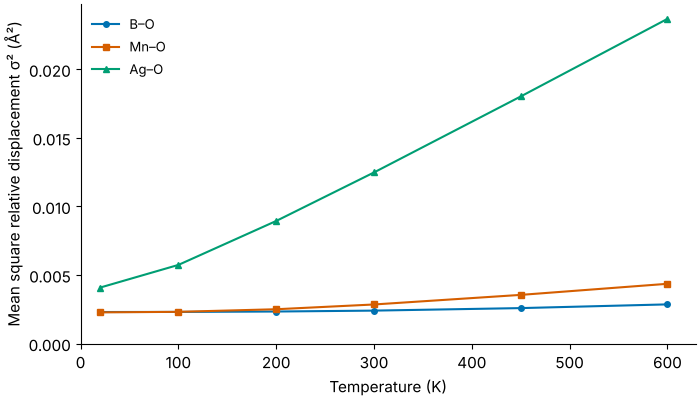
The mean σ² of each kind of near contact in S3. A stiff bond has a small value that rises slowly.

#### Pair distribution

Every pair within 13.5 Å adds a Gaussian of variance σ² at its distance. With ρᵢⱼ(r) the pairs of two elements per Å and per atom, each counted from both of its atoms, ρ the atoms per Å³ and w an element's weight, G(r) = Σ wᵢ·wⱼ·ρᵢⱼ(r)/(⟨w⟩²·r) − 4πr·ρ. Here ρ = 1/10.546. For X-rays w is taken as the atomic number, and for neutrons it is the natural element's scattering length in pymatgen's table. That length is negative for Mn, whose pairs with the other elements give negative peaks. At 300 K, in 1/Å²:

| r (Å) | X-rays | neutrons |
| --- | --- | --- |
| 1.20 | −1.42 | −1.40 |
| 1.30 | 0.18 | 2.72 |
| 1.40 | 2.01 | 7.42 |
| 1.50 | −0.80 | 0.64 |
| 1.60 | −1.71 | −1.43 |
| 1.70 | −1.94 | −2.00 |
| 1.80 | −1.10 | −2.51 |
| 1.90 | −0.31 | −2.94 |
| 2.00 | −1.66 | −2.63 |
| 2.10 | −2.30 | −2.44 |
| 2.20 | −1.41 | −1.88 |
| 2.30 | 1.43 | 1.95 |
| 2.40 | 3.19 | 5.01 |
| 2.50 | 0.38 | 0.59 |
| 2.60 | −1.34 | −1.01 |
| 2.70 | −1.84 | −1.31 |
| 2.80 | −1.21 | −0.97 |
| 2.90 | −0.13 | −0.64 |
| 3.00 | 0.25 | −0.54 |
| 3.10 | 0.62 | −0.47 |
| 3.20 | 0.43 | −0.72 |
| 3.30 | −0.23 | −0.74 |
| 3.40 | −0.15 | −0.35 |
| 3.50 | 0.54 | 0.40 |
| 3.60 | 0.96 | 1.77 |
| 3.70 | 0.25 | 1.17 |
| 3.80 | −0.54 | −0.14 |
| 3.90 | −1.17 | −0.76 |
| 4.00 | −0.87 | −0.64 |
| 4.10 | 0.17 | −0.04 |
| 4.20 | 0.60 | 0.46 |
| 4.30 | 0.52 | 0.86 |
| 4.40 | 0.43 | 1.00 |
| 4.50 | 0.70 | 1.29 |
| 4.60 | 0.83 | 1.25 |
| 4.70 | 0.55 | 0.88 |
| 4.80 | 0.04 | 0.31 |
| 4.90 | −0.25 | −0.25 |
| 5.00 | −0.19 | −0.43 |
| 5.10 | −0.19 | −0.64 |
| 5.20 | −0.49 | −0.62 |
| 5.30 | −0.56 | −0.40 |
| 5.40 | −0.52 | −0.44 |
| 5.50 | −0.54 | −0.34 |
| 5.60 | −0.28 | 0.20 |
| 5.70 | 0.02 | 0.55 |
| 5.80 | 0.29 | 0.46 |
| 5.90 | 0.45 | 0.18 |
| 6.00 | 0.18 | −0.30 |
| 6.10 | −0.70 | −0.81 |
| 6.20 | −1.25 | −1.05 |
| 6.30 | −0.80 | −0.99 |
| 6.40 | −0.14 | −0.55 |
| 6.50 | 0.13 | 0.02 |
| 6.60 | −0.15 | 0.14 |
| 6.70 | −0.55 | −0.07 |
| 6.80 | −0.63 | −0.24 |
| 6.90 | −0.43 | −0.24 |
| 7.00 | −0.26 | −0.19 |
| 7.10 | 0.04 | −0.12 |
| 7.20 | 0.74 | 0.05 |
| 7.30 | 1.25 | 0.17 |
| 7.40 | 1.15 | 0.22 |
| 7.50 | 0.88 | 0.44 |
| 7.60 | 0.72 | 0.60 |
| 7.70 | 0.60 | 0.48 |
| 7.80 | 0.88 | 0.52 |
| 7.90 | 1.57 | 0.77 |
| 8.00 | 1.86 | 0.89 |

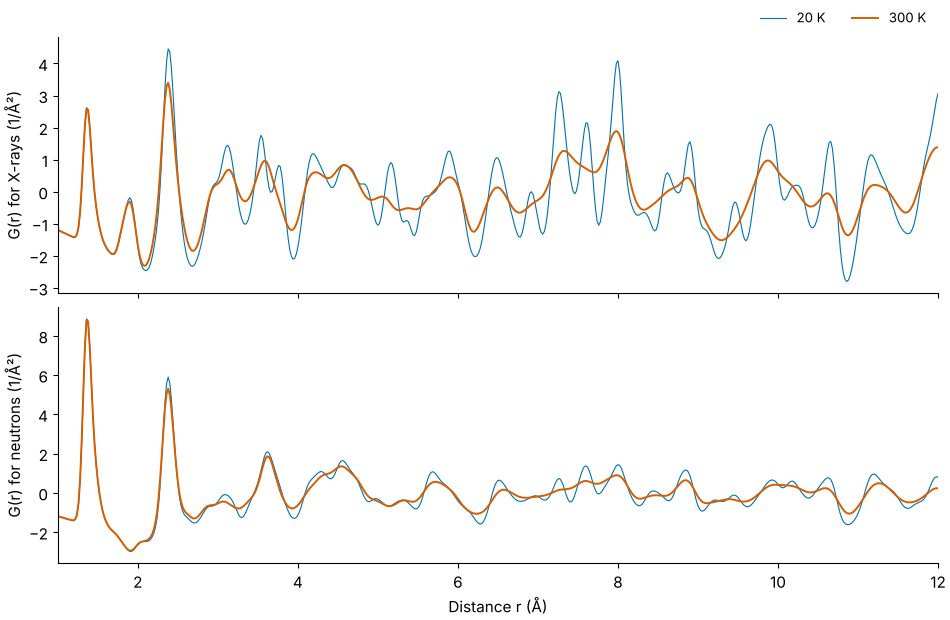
The reduced pair distribution function of S3 at 20 and 300 K, weighted for X-rays and for neutrons. The peaks' widths come from harmonic vibration alone, with no instrument's blur.

#### Kinetic energies and isotopes

An atom's kinetic energy K is half of its share of every mode's energy, and its mean force constant is its mass times its mean square angular frequency. K exceeds the classical 3kT/2 by an amount that, when hot, goes as the force constant over the mass, so among one element's sites the stiffest draws the heavy isotopes most. Modes too soft to count elsewhere are given their classical energy here. For a nominal isotope one unit heavier than the element's mean mass m, whether or not it has one, ln β = (K/kT − 3/2)/(m + 1), to first order in the mass. For the first site below at 300 K that is (91.543/25.852 − 1.5)/(10.81 + 1) = 172.82×10⁻³. Between two phases at equilibrium the difference of their 1000 ln β is the vibrational part of the fractionation, per thousand. In the heaviest elements the nucleus's size matters more.

| Element | Atoms | Nearest neighbour (Å) | K at 20 K (meV) | K at 300 K | K at 600 K | Force constant (N/m) | 1000 ln β at 300 K | At 600 K |
| --- | --- | --- | --- | --- | --- | --- | --- | --- |
| B | 1 | 1.347 | 85.768 | 91.543 | 111.693 | 670 | 172.82 | 55.91 |
| B | 1 | 1.355 | 83.239 | 89.172 | 109.808 | 628 | 165.06 | 52.82 |
| B | 1 | 1.421 | 76.985 | 82.304 | 104.128 | 500 | 142.56 | 43.52 |
| B | 1 | 1.355 | 86.475 | 92.259 | 112.240 | 682 | 175.17 | 56.80 |
| B | 1 | 1.445 | 79.518 | 84.312 | 105.295 | 521 | 149.14 | 45.43 |
| B | 1 | 1.337 | 86.729 | 92.296 | 112.339 | 686 | 175.29 | 56.96 |
| B | 1 | 1.353 | 86.879 | 92.669 | 112.608 | 691 | 176.51 | 57.40 |
| B | 1 | 1.335 | 86.621 | 92.320 | 112.364 | 687 | 175.37 | 57.00 |
| B | 1 | 1.348 | 86.344 | 91.849 | 111.838 | 673 | 173.83 | 56.14 |
| B | 1 | 1.344 | 83.880 | 90.053 | 110.601 | 647 | 167.94 | 54.12 |
| B | 1 | 1.352 | 86.269 | 91.788 | 111.777 | 671 | 173.62 | 56.04 |
| B | 1 | 1.417 | 79.379 | 84.287 | 105.359 | 523 | 149.06 | 45.53 |
| O | 1 | 1.385 | 48.161 | 60.306 | 90.019 | 338 | 48.99 | 14.18 |
| O | 1 | 1.355 | 54.587 | 66.531 | 94.523 | 476 | 63.15 | 19.30 |
| O | 1 | 1.360 | 50.285 | 62.608 | 91.700 | 390 | 54.23 | 16.09 |
| O | 1 | 1.378 | 53.942 | 65.554 | 93.570 | 442 | 60.93 | 18.22 |
| O | 1 | 1.347 | 49.669 | 64.875 | 94.158 | 480 | 59.39 | 18.89 |
| O | 1 | 1.368 | 55.630 | 66.818 | 94.526 | 473 | 63.81 | 19.31 |
| O | 1 | 1.356 | 54.293 | 65.725 | 93.768 | 450 | 61.32 | 18.45 |
| O | 1 | 1.398 | 56.938 | 66.433 | 93.799 | 443 | 62.93 | 18.48 |
| O | 1 | 1.366 | 54.537 | 67.438 | 95.291 | 501 | 65.22 | 20.18 |
| O | 1 | 1.352 | 53.274 | 65.753 | 94.103 | 466 | 61.38 | 18.83 |
| O | 1 | 1.474 | 54.570 | 64.278 | 92.290 | 398 | 58.03 | 16.76 |
| O | 1 | 1.337 | 55.863 | 66.854 | 94.634 | 479 | 63.89 | 19.43 |
| O | 1 | 1.353 | 51.428 | 65.842 | 94.780 | 498 | 61.58 | 19.60 |
| O | 1 | 1.355 | 51.829 | 65.568 | 94.308 | 478 | 60.96 | 19.06 |
| O | 1 | 1.370 | 54.860 | 66.955 | 94.867 | 487 | 64.12 | 19.70 |
| O | 1 | 1.344 | 50.453 | 62.759 | 91.895 | 397 | 54.57 | 16.31 |
| O | 1 | 1.388 | 56.008 | 65.777 | 93.433 | 434 | 61.44 | 18.06 |
| O | 1 | 1.368 | 54.556 | 66.387 | 94.480 | 476 | 62.82 | 19.26 |
| O | 1 | 1.348 | 53.416 | 66.740 | 94.856 | 489 | 63.63 | 19.68 |
| O | 1 | 1.359 | 53.857 | 65.442 | 93.704 | 451 | 60.68 | 18.37 |
| O | 1 | 1.335 | 55.280 | 66.782 | 94.655 | 480 | 63.72 | 19.45 |
| Mn | 1 | 1.800 | 33.922 | 50.072 | 83.689 | 553 | 7.81 | 2.12 |
| Ag | 1 | 2.241 | 7.889 | 39.482 | 77.915 | 62 | 0.25 | 0.06 |
| Ag | 1 | 2.355 | 7.109 | 39.314 | 77.830 | 47 | 0.19 | 0.05 |

### Limits

As a test, six supercells were drawn from the harmonic phonons' own distribution of displacements, with zero-point motion. This is the rms force that the harmonic constants miss in them, as a share of the whole, at the first of 100, 300 and 600 K where it passes 40%. The test's supercell is smaller than the phonons', and has harmonic constants of its own. A large share need not shift an element's mean frequency much.

| T (K) | All atoms of S3 | B | O | Mn | Ag |
| --- | --- | --- | --- | --- | --- |
| 600 | 30% | 26% | 33% | 24% | 54% |

The motion is harmonic, so the peaks are symmetric. These values have no error bar of their own. The potential has no spins, so magnetic order, its heat capacity and its coupling to the lattice are left out. For Ag in S3 54% of the rms force isn't harmonic at 600 K, so that element's motion is rough from there. No separate long-range electric term is added to the phonons, so the splitting of longitudinal from transverse optical modes is missing at Γ and rough near it. Neutrons are strongly absorbed by natural B, and that absorption is left out.

## Optical properties of MnAg2B12O21 in polymorph S3

It is one ordered structure, in space group P1.

#### Set-up

The cell has 36 atoms, and these vectors in Å, which fix the axes x, y and z and all fractional coordinates: a₁ = (7.1366, -0.0846, -0.0294); a₂ = (3.0627, 6.8440, 0.0185); a₃ = (2.4972, 0.4870, 7.5707). The ground state is that of r²SCAN+rVV10 in VASP, at 600 eV on a 3×3×3 mesh, with 215 valence electrons. A Hubbard U − J of 1.6 eV on the d shell of Mn is added, as calculated in VASP for this composition, chosen within the range tried to match HSE06's moment, and the structure is kept as it was relaxed, without a U and with the relaxation's own spins. The spins are parallel, as in the relaxation, which need not be the lowest order.

```
       N       E                     dE             d eps       ncg     rms          rms(c)
DAV:   1     0.393195773296E+04    0.39320E+04   -0.11709E+05  9948   0.190E+03
DAV:   2     0.182035636730E+03   -0.37499E+04   -0.35012E+04 11592   0.102E+03
DAV:   3    -0.415175715781E+03   -0.59721E+03   -0.56857E+03 14720   0.380E+02
DAV:   4    -0.459933422803E+03   -0.44758E+02   -0.43450E+02 15440   0.125E+02
DAV:   5    -0.462362095135E+03   -0.24287E+01   -0.23491E+01 13576   0.236E+01
DAV:   6    -0.462635935424E+03   -0.27384E+00   -0.26848E+00 14952   0.942E+00    0.410E+01
DAV:   7    -0.353461614150E+03    0.10917E+03   -0.92591E+01 14152   0.814E+01    0.392E+01
DAV:   8    -0.349212169404E+03    0.42494E+01   -0.40808E+01 14808   0.908E+01    0.209E+01
DAV:   9    -0.344613470242E+03    0.45987E+01   -0.13976E+01 15048   0.308E+01    0.126E+01
DAV:  10    -0.343771558663E+03    0.84191E+00   -0.43203E+00 15148   0.273E+01    0.782E+00
DAV:  11    -0.343605276091E+03    0.16628E+00   -0.18145E+00 14200   0.227E+01    0.295E+00
DAV:  12    -0.343715012837E+03   -0.10974E+00   -0.64717E-01 15232   0.890E+00    0.192E+00
DAV:  13    -0.343696731786E+03    0.18281E-01   -0.19396E-01 14002   0.644E+00    0.754E-01
DAV:  14    -0.343703448608E+03   -0.67168E-02   -0.38691E-02 15080   0.249E+00    0.306E-01
DAV:  15    -0.343703816066E+03   -0.36746E-03   -0.42220E-03 14778   0.624E-01    0.240E-01
DAV:  16    -0.343704402936E+03   -0.58687E-03   -0.33156E-03 12988   0.362E-01    0.100E-01
DAV:  17    -0.343704454709E+03   -0.51773E-04   -0.35751E-04 15016   0.247E-01    0.765E-02
DAV:  18    -0.343704529073E+03   -0.74364E-04   -0.41833E-04 14526   0.345E-01    0.298E-02
DAV:  19    -0.343704529627E+03   -0.55437E-06   -0.30033E-05  7514   0.686E-02
   1 F= -.34370453E+03 E0= -.34370453E+03  d E =-.830236E-78  mag=     3.0000
```

Its density was then held while many empty bands were found on other meshes. ε₂ is the sum of the squared dipoles of all the vertical transitions at each energy, integrated by tetrahedra, and ε₁ follows from it by the Kramers–Kronig relation. This treats electrons and holes as independent, so it has no excitons, no local fields and no transitions that need a phonon. These are the optical run's main settings.

```
ENCUT = 600
NBANDS = 226
ISMEAR = -5
SIGMA = 0.03
ISPIN = 2
LDAU = True
LDAUL = -1 -1 2 -1
LDAUU = 0.0 0.0 1.6 0.0
METAGGA = R2SCAN
LUSE_VDW = True
BPARAM = 11.95
CPARAM = 0.0093
ICHARG = 11
LOPTICS = True
OMEGAMAX = 120
NEDOS = 12001
CSHIFT = 1e-06
```

#### Convergence

On the 3×2×2 mesh VASP's real part begins with the static tensor:

```
  frequency dependent      REAL DIELECTRIC FUNCTION (independent particle, no local field effects) density-density
     E(ev)        X           Y           Z          XY          YZ          ZX
    0.000000    3.080872    3.148900    3.162197   -0.129902    0.024435   -0.040092
```

On the 4×3×3 mesh VASP's real part begins with the static tensor:

```
  frequency dependent      REAL DIELECTRIC FUNCTION (independent particle, no local field effects) density-density
     E(ev)        X           Y           Z          XY          YZ          ZX
    0.000000    3.095341    3.161689    3.178586   -0.126851    0.024079   -0.041894
```

| Mesh | Distinct points | Bands | Complete to (eV) | Least direct gap (eV) | ε₁(0) along x | Along y | Along z | Mean |
| --- | --- | --- | --- | --- | --- | --- | --- | --- |
| 3×2×2 | 8 | 232 | 25.76 | 1.604 | 3.081 | 3.149 | 3.162 | 3.131 |
| 4×3×3 | 19 | 240 | 26.79 | 1.601 | 3.095 | 3.162 | 3.179 | 3.145 |

A run is complete up to its top band's lowest level, measured from the valence top. VASP rounds the number of bands up to suit its processors, so two meshes can have unlike numbers. The finer mesh is the one used from here on. As a check, the static limit was also summed directly from the dipoles at the mesh's points, as ε = 1 + (8π e²/V) Σ w r²/ΔE, where r² is the squared dipole as a mean over x, y and z, with e² = 14.400 eV Å, V = 372.13 Å³ and w each point's weight with its spins. That gives 3.142, against 3.145 from VASP. Up to 23 eV, where both runs are complete, this sum is 2.991 on the coarser mesh and 2.990 on the finer. The table shows how this sum and the oscillator strengths build up with the transitions' energy.

| Up to (eV) | ε₁(0) so far | Electrons' worth of strength |
| --- | --- | --- |
| 2 | 1.037 | 0.03 |
| 3 | 1.172 | 0.27 |
| 4 | 1.282 | 0.65 |
| 5 | 1.414 | 1.36 |
| 6 | 1.513 | 2.16 |
| 7 | 1.591 | 3.07 |
| 8 | 1.708 | 4.86 |
| 9 | 1.877 | 8.16 |
| 10 | 2.037 | 12.07 |
| 12 | 2.258 | 19.19 |
| 14 | 2.419 | 26.54 |
| 16 | 2.573 | 35.91 |
| 18 | 2.727 | 47.92 |
| 20 | 2.855 | 60.38 |
| 22 | 2.954 | 72.03 |
| 24 | 3.021 | 81.54 |
| 26 | 3.069 | 89.58 |
| 28 | 3.101 | 95.90 |
| 30 | 3.118 | 99.68 |
| all | 3.142 | 109.78 |

A complete set of bands would give about the cell's 215 electrons, so 105 are missing, all in transitions above 26.79 eV. One electron's strength at the energy ΔE adds (4π e² ħ²/mV)/ΔE² = 3.71 eV²/ΔE² to the static permittivity. So the permittivity here is too low, by at most 105 × 3.71/26.79² = 0.54, and by less as far as those transitions lie higher.

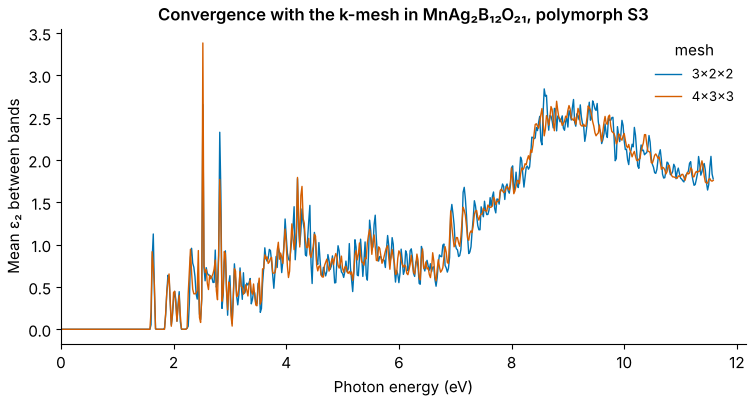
The mean ε₂ of transitions between bands on each k-mesh, as calculated, with no shift and no further smoothing.

#### The gap

The band edges were sought on the finer mesh and in a further run at the held density, at Γ and at the points where the band edges lay without a U. These are VASP's levels in eV round the gap, where the edges and the least direct gap lie.

```
 spin component 1
 k-point     2 :       0.5000    0.5000    0.3333
  band No.  band energies     occupation
    108       1.8395      1.00000
    109       2.0825      1.00000
    110       3.6695      0.00000
    111       4.2925      0.00000
```

So r²SCAN+rVV10+U has the valence top at (0.5, 0.5, 0.333), spin 1 and the conduction bottom at (0.5, 0.5, 0.333), spin 1, and its gap is 3.6695 − 2.0825 = 1.587 eV. The least direct gap is 1.587 eV, at (0.5, 0.5, 0.333), spin 1.

A semilocal functional tends to make gaps too narrow, so the levels were calculated again in the hybrid HSE06, with no U. A gap needs fewer k-points than a spectrum does. It was run at 500 eV on a 2×2×2 mesh, with the points where the band edges lay without a U added at no weight where the mesh lacks them. r²SCAN+U was run first with the same settings and no rVV10, to give the starting orbitals and a gap to compare with.

```
 spin component 1
 k-point     1 :       0.0000    0.0000    0.0000
  band No.  band energies     occupation
    108       1.7908      1.00000
    109       2.0647      1.00000
    110       3.6775      0.00000
    111       4.3619      0.00000
 k-point     2 :       0.5000    0.0000    0.0000
  band No.  band energies     occupation
    108       1.7657      1.00000
    109       2.0662      1.00000
    110       3.7273      0.00000
    111       4.5190      0.00000
 k-point     3 :       0.0000    0.5000    0.0000
  band No.  band energies     occupation
    108       1.7611      1.00000
    109       2.0569      1.00000
    110       3.7219      0.00000
    111       4.5396      0.00000
 k-point     4 :       0.5000    0.5000    0.0000
  band No.  band energies     occupation
    108       1.8087      1.00000
    109       2.0749      1.00000
    110       3.6831      0.00000
    111       4.3350      0.00000
 k-point     5 :       0.0000    0.0000    0.5000
  band No.  band energies     occupation
    108       1.8405      1.00000
    109       2.0849      1.00000
    110       3.6969      0.00000
    111       4.3559      0.00000
 k-point     6 :       0.5000    0.0000    0.5000
  band No.  band energies     occupation
    108       1.7896      1.00000
    109       2.0746      1.00000
    110       3.7313      0.00000
    111       4.4759      0.00000
 k-point     7 :       0.0000    0.5000    0.5000
  band No.  band energies     occupation
    108       1.8005      1.00000
    109       2.0428      1.00000
    110       3.7123      0.00000
    111       4.5432      0.00000
 k-point     8 :       0.5000    0.5000    0.5000
  band No.  band energies     occupation
    108       1.8652      1.00000
    109       2.0984      1.00000
    110       3.6752      0.00000
    111       4.2923      0.00000
 k-point     9 :       0.5000    0.5000    0.3333
  band No.  band energies     occupation
    108       1.8501      1.00000
    109       2.0917      1.00000
    110       3.6771      0.00000
    111       4.3032      0.00000
 spin component 2
 k-point     1 :       0.0000    0.0000    0.0000
  band No.  band energies     occupation
    105       1.7076      1.00000
    106       2.0509      1.00000
    107       4.4994      0.00000
    108       4.5838      0.00000
 k-point     2 :       0.5000    0.0000    0.0000
  band No.  band energies     occupation
    105       1.7621      1.00000
    106       2.0600      1.00000
    107       4.4953      0.00000
    108       4.5819      0.00000
 k-point     3 :       0.0000    0.5000    0.0000
  band No.  band energies     occupation
    105       1.7374      1.00000
    106       2.0487      1.00000
    107       4.5028      0.00000
    108       4.5652      0.00000
 k-point     4 :       0.5000    0.5000    0.0000
  band No.  band energies     occupation
    105       1.7685      1.00000
    106       2.0598      1.00000
    107       4.4983      0.00000
    108       4.6003      0.00000
 k-point     5 :       0.0000    0.0000    0.5000
  band No.  band energies     occupation
    105       1.7400      1.00000
    106       2.0638      1.00000
    107       4.4852      0.00000
    108       4.5788      0.00000
 k-point     6 :       0.5000    0.0000    0.5000
  band No.  band energies     occupation
    105       1.7506      1.00000
    106       2.0496      1.00000
    107       4.4864      0.00000
    108       4.5800      0.00000
 k-point     7 :       0.0000    0.5000    0.5000
  band No.  band energies     occupation
    105       1.7718      1.00000
    106       2.0336      1.00000
    107       4.4922      0.00000
    108       4.5423      0.00000
 k-point     8 :       0.5000    0.5000    0.5000
  band No.  band energies     occupation
    105       1.7497      1.00000
    106       2.0703      1.00000
    107       4.4943      0.00000
    108       4.5870      0.00000
 k-point     9 :       0.5000    0.5000    0.3333
  band No.  band energies     occupation
    105       1.7587      1.00000
    106       2.0670      1.00000
    107       4.4959      0.00000
    108       4.5899      0.00000
```

Its gap is 3.6752 − 2.0984 = 1.577 eV, and its least direct gap among these few points 1.577 eV. The hybrid then took these settings and cycles.

```
ENCUT = 500
NBANDS = 120
ISPIN = 2
GGA = PE
LHFCALC = True
HFSCREEN = 0.20787
PRECFOCK = Fast
```

```
       N       E                     dE             d eps       ncg     rms          rms(c)
DAV:   1    -0.328222423483E+03   -0.32822E+03   -0.28543E+00  6904   0.174E+01    0.151E+00
DAV:   2    -0.328213732293E+03    0.86912E-02   -0.20923E-01  7944   0.903E+00    0.950E-01
DAV:   3    -0.328208602332E+03    0.51300E-02   -0.47513E-02  8408   0.369E+00    0.630E-01
DAV:   4    -0.328205765415E+03    0.28369E-02   -0.13634E-02  8048   0.138E+00    0.352E-01
DAV:   5    -0.328205254193E+03    0.51122E-03   -0.30241E-03  5064   0.814E-01    0.227E-01
DAV:   6    -0.328205068035E+03    0.18616E-03   -0.11691E-03  3368   0.390E-01    0.167E-01
DAV:   7    -0.328204903018E+03    0.16502E-03   -0.52754E-04  2720   0.333E-01
   1 F= -.32820490E+03 E0= -.32820490E+03  d E =-.694521E-57  mag=     3.0000
```

These are its levels at every point that was run.

```
 spin component 1
 k-point     1 :       0.0000    0.0000    0.0000
  band No.  band energies     occupation
    108       0.8157      1.00000
    109       1.0974      1.00000
    110       3.9825      0.00000
    111       4.6546      0.00000
 k-point     2 :       0.5000    0.0000    0.0000
  band No.  band energies     occupation
    108       0.7796      1.00000
    109       1.0956      1.00000
    110       4.0333      0.00000
    111       4.8160      0.00000
 k-point     3 :       0.0000    0.5000    0.0000
  band No.  band energies     occupation
    108       0.7732      1.00000
    109       1.0843      1.00000
    110       4.0282      0.00000
    111       4.8374      0.00000
 k-point     4 :       0.5000    0.5000    0.0000
  band No.  band energies     occupation
    108       0.8404      1.00000
    109       1.1074      1.00000
    110       3.9855      0.00000
    111       4.6299      0.00000
 k-point     5 :       0.0000    0.0000    0.5000
  band No.  band energies     occupation
    108       0.8800      1.00000
    109       1.1176      1.00000
    110       4.0013      0.00000
    111       4.6502      0.00000
 k-point     6 :       0.5000    0.0000    0.5000
  band No.  band energies     occupation
    108       0.7968      1.00000
    109       1.1102      1.00000
    110       4.0375      0.00000
    111       4.7709      0.00000
 k-point     7 :       0.0000    0.5000    0.5000
  band No.  band energies     occupation
    108       0.8167      1.00000
    109       1.0630      1.00000
    110       4.0195      0.00000
    111       4.8416      0.00000
 k-point     8 :       0.5000    0.5000    0.5000
  band No.  band energies     occupation
    108       0.9007      1.00000
    109       1.1352      1.00000
    110       3.9761      0.00000
    111       4.5867      0.00000
 k-point     9 :       0.5000    0.5000    0.3333
  band No.  band energies     occupation
    108       0.8847      1.00000
    109       1.1275      1.00000
    110       3.9782      0.00000
    111       4.5977      0.00000
 spin component 2
 k-point     1 :       0.0000    0.0000    0.0000
  band No.  band energies     occupation
    105       0.7098      1.00000
    106       1.0717      1.00000
    107       4.7656      0.00000
    108       4.8474      0.00000
 k-point     2 :       0.5000    0.0000    0.0000
  band No.  band energies     occupation
    105       0.7778      1.00000
    106       1.0814      1.00000
    107       4.7614      0.00000
    108       4.8490      0.00000
 k-point     3 :       0.0000    0.5000    0.0000
  band No.  band energies     occupation
    105       0.7486      1.00000
    106       1.0681      1.00000
    107       4.7687      0.00000
    108       4.8326      0.00000
 k-point     4 :       0.5000    0.5000    0.0000
  band No.  band energies     occupation
    105       0.7852      1.00000
    106       1.0802      1.00000
    107       4.7649      0.00000
    108       4.8631      0.00000
 k-point     5 :       0.0000    0.0000    0.5000
  band No.  band energies     occupation
    105       0.7697      1.00000
    106       1.0880      1.00000
    107       4.7496      0.00000
    108       4.8416      0.00000
 k-point     6 :       0.5000    0.0000    0.5000
  band No.  band energies     occupation
    105       0.7663      1.00000
    106       1.0739      1.00000
    107       4.7498      0.00000
    108       4.8492      0.00000
 k-point     7 :       0.0000    0.5000    0.5000
  band No.  band energies     occupation
    105       0.7954      1.00000
    106       1.0483      1.00000
    107       4.7550      0.00000
    108       4.8125      0.00000
 k-point     8 :       0.5000    0.5000    0.5000
  band No.  band energies     occupation
    105       0.7771      1.00000
    106       1.0940      1.00000
    107       4.7582      0.00000
    108       4.8533      0.00000
 k-point     9 :       0.5000    0.5000    0.3333
  band No.  band energies     occupation
    105       0.7806      1.00000
    106       1.0897      1.00000
    107       4.7604      0.00000
    108       4.8552      0.00000
```

The valence top lies at (0.5, 0.5, 0.5) in spin 1 and the conduction bottom at (0.5, 0.5, 0.5) in spin 1, so the gap is 3.9761 − 1.1352 = 2.841 eV. Among these points the least direct gap is 2.841 eV, at (0.5, 0.5, 0.5). At the same settings the hybrid thus changes the gap by +1.264 eV. Those settings, with no rVV10, a lower cutoff and fewer points, take the gap from r²SCAN+rVV10+U's 1.587 to 1.577 eV, which no error bar here covers. Against the gap of the spectrum's own bands, HSE06's lies 2.8409 − 1.5870 = 1.2539 eV higher. Moving all their empty levels up by that puts their least direct gap at 1.587 + 1.254 = 2.84 eV.

These are the gaps within each spin, from the levels of those two runs.

| Spin | r²SCAN+U (eV) | HSE06 (eV) | Change |
| --- | --- | --- | --- |
| 1 | 1.577 | 2.841 | +1.264 |
| 2 | 2.415 | 3.655 | +1.240 |

For an error bar both were run again on a 1×1×1 mesh. First r²SCAN+U, then HSE06:

```
 spin component 1
 k-point     2 :       0.5000    0.5000    0.3333
  band No.  band energies     occupation
    108       1.8323      1.00000
    109       2.0838      1.00000
    110       3.6601      0.00000
    111       4.2920      0.00000
 spin component 1
 k-point     1 :       0.0000    0.0000    0.0000
  band No.  band energies     occupation
    108       1.7711      1.00000
    109       2.0574      1.00000
    110       3.6599      0.00000
    111       4.3517      0.00000
```

```
 spin component 1
 k-point     2 :       0.5000    0.5000    0.3333
  band No.  band energies     occupation
    108       0.9175      1.00000
    109       1.1635      1.00000
    110       3.9577      0.00000
    111       4.6070      0.00000
```

Here the gaps are 3.6599 − 2.0838 = 1.576 eV and 3.9577 − 1.1635 = 2.794 eV, so the hybrid's change is +1.218 eV. HSE06's gaps on the two meshes differ by |2.8409 − 2.7942| = 0.0467 eV.

Heavy atoms' orbitals make up part of the band edges, but the run with spin–orbit coupling gave no result, because the electrons didn't settle.

#### Which transitions are allowed

A transition's oscillator strength along an axis is f = ΔE |r|² / (ħ²/2m), with r the dipole between its two states, read from VASP's file WAVEDER. It is added up over degenerate levels, for one spin. ħ²/2m is 3.810 eV Å². Here and below, physical constants are CODATA's. V1 is the highest filled band and C1 the lowest empty one. Here a transition counts as allowed if f reaches 0.05 along some axis, as forbidden if it stays under 0.001, and as weak in between. These are the lowest at the points of the further run, among those from at most the 11 highest filled bands to at most the 7 lowest empty ones, with r²SCAN+rVV10+U's own energies.

At (-0.25, -0.333, 0.333):

| ΔE (eV) | Spin | From | To | r² along x, y, z (Å²) | f along x | f along y | f along z | Kind |
| --- | --- | --- | --- | --- | --- | --- | --- | --- |
| 1.601 | 1 | V1 (Ag d 68% and O p 27%) | C1 (Mn d 64% and O p 29%) | 0.0250, 0.0976, 0.0167 | 0.0105 | 0.0410 | 0.0070 | weak |
| 1.852 | 1 | V2 (Ag d 62% and O p 31%) | C1 (Mn d 64% and O p 29%) | 0.0207, 0.0834, 0.0211 | 0.0101 | 0.0405 | 0.0103 | weak |
| 1.968 | 1 | V3 (Ag d 68% and O p 29%) | C1 (Mn d 64% and O p 29%) | 0.0219, 0.0214, 0.0718 | 0.0113 | 0.0111 | 0.0371 | weak |
| 2.062 | 1 | V4 (Ag d 74% and O p 24%) | C1 (Mn d 64% and O p 29%) | 0.0002, 0.0065, 0.0032 | 0.0001 | 0.0035 | 0.0018 | weak |
| 2.273 | 1 | V1 (Ag d 68% and O p 27%) | C2 (Mn d 60% and O p 31%) | 0.0463, 0.1630, 0.0399 | 0.0276 | 0.0972 | 0.0238 | allowed |
| 2.299 | 1 | V5 (Ag d 75% and O p 22%) | C1 (Mn d 64% and O p 29%) | 0.0006, 0.0064, 0.0075 | 0.0004 | 0.0039 | 0.0045 | weak |
| 2.427 | 2 | V1 (Ag d 69% and O p 27%) | C1 (Mn d 86%) | 0.0025, 0.0001, 0.0004 | 0.0016 | 0.0001 | 0.0002 | weak |
| 2.439 | 1 | V6 (Ag d 70% and O p 26%) | C1 (Mn d 64% and O p 29%) | 0.0055, 0.0015, 0.0171 | 0.0036 | 0.0009 | 0.0110 | weak |
| 2.477 | 1 | V7 (Ag d 61% and O p 37%) | C1 (Mn d 64% and O p 29%) | 0.0016, 0.0011, 0.0102 | 0.0010 | 0.0007 | 0.0066 | weak |
| 2.517 | 2 | V1 (Ag d 69% and O p 27%) | C2 (Mn d 86%) | 0.0153, 0.0461, 0.0596 | 0.0101 | 0.0305 | 0.0394 | weak |
| 2.523 | 1 | V2 (Ag d 62% and O p 31%) | C2 (Mn d 60% and O p 31%) | 0.0901, 0.1757, 0.0272 | 0.0597 | 0.1163 | 0.0180 | allowed |
| 2.551 | 1 | V8 (Ag d 76% and O p 22%) | C1 (Mn d 64% and O p 29%) | 0.0003, 0.0004, 0.0068 | 0.0002 | 0.0003 | 0.0045 | weak |

At (0.5, 0.5, 0.333):

| ΔE (eV) | Spin | From | To | r² along x, y, z (Å²) | f along x | f along y | f along z | Kind |
| --- | --- | --- | --- | --- | --- | --- | --- | --- |
| 1.587 | 1 | V1 (Ag d 67% and O p 28%) | C1 (Mn d 64% and O p 29%) | 0.0024, 0.1034, 0.0598 | 0.0010 | 0.0431 | 0.0249 | weak |
| 1.830 | 1 | V2 (Ag d 62% and O p 32%) | C1 (Mn d 64% and O p 29%) | 0.0008, 0.1224, 0.0210 | 0.0004 | 0.0588 | 0.0101 | allowed |
| 1.952 | 1 | V3 (Ag d 68% and O p 29%) | C1 (Mn d 64% and O p 29%) | 0.0522, 0.0154, 0.0219 | 0.0268 | 0.0079 | 0.0112 | weak |
| 2.085 | 1 | V4 (Ag d 75% and O p 22%) | C1 (Mn d 64% and O p 29%) | 0.0119, 0.0186, 0.0141 | 0.0065 | 0.0101 | 0.0077 | weak |
| 2.210 | 1 | V1 (Ag d 67% and O p 28%) | C2 (Mn d 61% and O p 30%) | 0.1454, 0.1559, 0.0100 | 0.0843 | 0.0905 | 0.0058 | allowed |
| 2.300 | 1 | V5 (Ag d 74% and O p 24%) | C1 (Mn d 64% and O p 29%) | 0.0027, 0.0077, 0.0109 | 0.0016 | 0.0046 | 0.0066 | weak |
| 2.426 | 2 | V1 (Ag d 68% and O p 28%) | C1 (Mn d 86% and O p 10%) | 0.0011, 0.0001, 0.0000 | 0.0007 | 0.0001 | 0.0000 | forbidden |
| 2.430 | 1 | V6 (Ag d 73% and O p 24%) | C1 (Mn d 64% and O p 29%) | 0.0022, 0.0032, 0.0091 | 0.0014 | 0.0020 | 0.0058 | weak |
| 2.453 | 1 | V2 (Ag d 62% and O p 32%) | C2 (Mn d 61% and O p 30%) | 0.1465, 0.1746, 0.0048 | 0.0943 | 0.1124 | 0.0031 | allowed |
| 2.465 | 1 | V7 (Ag d 62% and O p 36%) | C1 (Mn d 64% and O p 29%) | 0.0035, 0.0030, 0.0238 | 0.0023 | 0.0019 | 0.0154 | weak |
| 2.517 | 1 | V8 (Ag d 67% and O p 29%) | C1 (Mn d 64% and O p 29%) | 0.0070, 0.0005, 0.0078 | 0.0046 | 0.0003 | 0.0051 | weak |
| 2.520 | 2 | V1 (Ag d 68% and O p 28%) | C2 (Mn d 86%) | 0.0119, 0.0430, 0.0582 | 0.0079 | 0.0285 | 0.0385 | weak |

At Γ:

| ΔE (eV) | Spin | From | To | r² along x, y, z (Å²) | f along x | f along y | f along z | Kind |
| --- | --- | --- | --- | --- | --- | --- | --- | --- |
| 1.615 | 1 | V1 (Ag d 68% and O p 27%) | C1 (Mn d 64% and O p 29%) | 0.0076, 0.1143, 0.0025 | 0.0032 | 0.0485 | 0.0010 | weak |
| 1.890 | 1 | V2 (Ag d 64% and O p 30%) | C1 (Mn d 64% and O p 29%) | 0.1113, 0.0164, 0.0005 | 0.0552 | 0.0081 | 0.0003 | allowed |
| 1.974 | 1 | V3 (Ag d 68% and O p 27%) | C1 (Mn d 64% and O p 29%) | 0.0008, 0.0883, 0.0001 | 0.0004 | 0.0457 | 0.0000 | weak |
| 2.103 | 1 | V4 (Ag d 76% and O p 21%) | C1 (Mn d 64% and O p 29%) | 0.0185, 0.0122, 0.0198 | 0.0102 | 0.0067 | 0.0109 | weak |
| 2.214 | 1 | V5 (Ag d 64% and O p 34%) | C1 (Mn d 64% and O p 29%) | 0.0086, 0.0069, 0.0494 | 0.0050 | 0.0040 | 0.0287 | weak |
| 2.297 | 1 | V1 (Ag d 68% and O p 27%) | C2 (Mn d 60% and O p 31%) | 0.0599, 0.1806, 0.0141 | 0.0361 | 0.1089 | 0.0085 | allowed |
| 2.428 | 1 | V6 (Ag d 76% and O p 21%) | C1 (Mn d 64% and O p 29%) | 0.0021, 0.0005, 0.0086 | 0.0014 | 0.0003 | 0.0054 | weak |
| 2.446 | 2 | V1 (Ag d 69% and O p 27%) | C1 (Mn d 86% and O p 10%) | 0.0034, 0.0002, 0.0007 | 0.0022 | 0.0001 | 0.0005 | weak |
| 2.486 | 1 | V7 (Ag d 56% and O p 40%) | C1 (Mn d 64% and O p 29%) | 0.0025, 0.0060, 0.0030 | 0.0016 | 0.0040 | 0.0020 | weak |
| 2.530 | 2 | V1 (Ag d 69% and O p 27%) | C2 (Mn d 86%) | 0.0185, 0.0293, 0.0641 | 0.0123 | 0.0195 | 0.0425 | weak |
| 2.544 | 1 | V8 (Ag d 75% and O p 23%) | C1 (Mn d 64% and O p 29%) | 0.0043, 0.0000, 0.0207 | 0.0028 | 0.0000 | 0.0139 | weak |
| 2.572 | 1 | V2 (Ag d 64% and O p 30%) | C2 (Mn d 60% and O p 31%) | 0.0053, 0.1762, 0.0734 | 0.0036 | 0.1189 | 0.0495 | allowed |

The lowest transition, at (0.5, 0.5, 0.333), goes from Ag d 67% and O p 28% to Mn d 64% and O p 29%. It is weak, with f = 0.043 along y. The lowest allowed one at the points listed lies 0.243 eV higher, at (0.5, 0.5, 0.333).

#### The spectrum

These are rows of VASP's imaginary part, every 0.1 eV and then every 0.5, on the 4×3×3 mesh, from just under the gap, before any shift.

```
  frequency dependent IMAGINARY DIELECTRIC FUNCTION (independent particle, no local field effects) density-density
     E(ev)      X         Y         Z        XY        YZ        ZX
    1.300000    0.000000    0.000000    0.000000    0.000000    0.000000    0.000000
    1.400000    0.000000    0.000000    0.000000    0.000000    0.000000    0.000000
    1.500000    0.000000    0.000000    0.000000    0.000000    0.000000    0.000000
    1.600000    0.000000    0.000000    0.000000    0.000000    0.000000    0.000000
    1.700000    0.000000    0.000000    0.000000    0.000000    0.000000    0.000000
    1.800000    0.000000    0.000000    0.000000    0.000000    0.000000    0.000000
    1.900000    0.630385    0.845532    0.319430   -0.243139   -0.356001   -0.071395
    2.000000    0.340273    0.470818    0.539824   -0.115802    0.160510   -0.163408
    2.100000    0.238557    0.352319    0.583268    0.132267    0.351845    0.153170
    2.200000    0.000000    0.000000    0.000000    0.000000    0.000000    0.000000
    2.300000    0.717633    1.555089    0.750909   -0.693548   -0.282293    0.318567
    2.400000    0.351500    0.679018    0.251498   -0.439710   -0.382399    0.223721
    2.500000    0.166013    0.083353    0.373597   -0.009002   -0.019782   -0.116107
    2.600000    0.420621    0.904414    0.311504   -0.416857   -0.405249    0.080856
    2.700000    0.441853    0.878044    0.371469   -0.400193   -0.435814    0.040156
    2.800000    0.726734    0.996277    0.679696   -0.461053   -0.365601   -0.031245
    2.900000    1.127438    1.178720    0.619574   -0.483385   -0.537239    0.022023
    3.000000    0.797748    0.352363    0.237803    0.148109   -0.042108   -0.144860
    3.100000    0.578833    0.854815    0.429519   -0.376578   -0.113716    0.064991
    3.200000    0.533584    0.538983    0.390872   -0.006141    0.155753   -0.090092
    3.300000    0.486340    0.558074    0.316669   -0.103273   -0.031256    0.033126
    3.400000    0.406228    0.409884    0.354454   -0.112733   -0.153146    0.039012
    3.500000    0.365559    0.622193    0.462389   -0.031831   -0.038447    0.042367
    3.600000    0.564530    0.829479    0.647673    0.114229   -0.101347   -0.110690
    3.700000    0.625435    1.091946    0.705185   -0.081019   -0.403568   -0.247981
    3.800000    0.574377    1.131306    0.342769   -0.362567   -0.147982   -0.139960
    3.900000    1.004307    1.131945    0.587030   -0.240891   -0.024505   -0.065473
    4.000000    1.072734    1.129551    0.811613   -0.259198    0.001599   -0.269497
    4.100000    1.756902    0.881818    1.266269    0.059449    0.316016   -0.573724
    4.200000    1.827181    1.965910    2.258532   -0.042546    0.690787   -0.348421
    4.300000    1.207554    1.780130    0.756510   -0.504720   -0.056610   -0.464901
    4.400000    1.282659    1.076145    0.900039   -0.098461    0.194161   -0.396523
    4.500000    1.201043    1.239380    1.008910    0.224618    0.510128   -0.011207
    4.600000    0.797568    0.776981    0.697637   -0.009660    0.220371   -0.062992
    4.700000    0.782614    0.868141    0.724281    0.014828    0.211861   -0.136803
    4.800000    0.957716    0.766854    0.676307   -0.068789    0.156309   -0.136564
    4.900000    0.843566    0.950824    0.705544   -0.020236   -0.112011   -0.164578
    5.000000    0.776796    0.699051    0.677983   -0.074670   -0.035611   -0.099189
    5.100000    0.582205    0.700154    0.656256    0.038305   -0.019342   -0.019875
    5.200000    0.728958    0.612681    0.678619    0.047243   -0.068992   -0.209500
    5.300000    0.915399    1.003491    1.103444    0.156280    0.133325    0.158580
    5.400000    0.778916    1.098431    0.749285   -0.083963    0.018821   -0.106260
    5.500000    0.884558    1.113332    1.275193    0.144518    0.215515    0.183584
    5.600000    0.721991    0.938613    0.760158    0.058621    0.011217   -0.076227
    5.700000    0.701159    0.769165    0.790256   -0.094569    0.125753   -0.222653
    5.800000    0.936221    1.145473    0.864240    0.025442    0.176099   -0.055653
    5.900000    0.896921    0.805482    0.814752    0.027654    0.190711   -0.168966
    6.000000    1.088289    0.851924    0.890944    0.088619    0.256175   -0.170479
    6.100000    0.771591    0.731251    0.716709    0.017696    0.194694   -0.071499
    6.200000    0.833644    0.653447    0.783667    0.144518    0.156192   -0.121286
    6.300000    0.717957    0.655087    0.848372    0.109337    0.143243   -0.116608
    6.400000    0.723360    0.854345    0.937167    0.231869    0.377527    0.075337
    6.500000    0.624820    0.641975    0.818493    0.073579    0.126235   -0.140323
    6.600000    0.674386    0.808372    1.381387    0.182089    0.389765    0.085684
    6.700000    0.844711    0.676452    0.982310    0.014296    0.189786   -0.126015
    6.800000    0.766346    0.741648    0.958374    0.043617    0.034630    0.020879
    6.900000    1.117605    0.655164    1.357990    0.000157    0.157404   -0.019051
    7.000000    1.117784    0.789613    1.095508    0.061076    0.141713    0.097669
    7.100000    1.028966    1.022075    1.216776    0.051910    0.225305    0.223821
    7.200000    1.064178    1.081411    1.586128   -0.011887    0.233684    0.139447
    7.300000    1.046311    1.050636    1.310765    0.018382    0.122632   -0.079487
    7.400000    1.126039    1.136047    1.688635   -0.027664    0.257353    0.057620
    7.500000    1.254750    1.320161    1.740560   -0.015658    0.236347    0.011119
    7.600000    1.208195    1.398494    1.728775    0.000096    0.195712   -0.005455
    7.700000    1.415586    1.419522    1.773973    0.118696    0.137415   -0.063812
    7.800000    1.514617    1.497475    1.948006    0.120508    0.302202   -0.087142
    7.900000    1.464192    1.389148    2.104346    0.053892    0.365175   -0.211247
    8.000000    1.792848    1.559916    2.497635   -0.154850    0.470446   -0.357879
    8.100000    1.700176    1.467522    2.113661    0.004971    0.304989   -0.303634
    8.200000    1.726561    1.537151    2.367252   -0.120996    0.430137   -0.188500
    8.300000    1.884910    1.743786    2.571610   -0.121912    0.384041   -0.237604
    8.400000    2.013128    1.631409    3.301743   -0.189534    0.517935   -0.432328
    8.500000    1.800760    1.798593    3.745233   -0.243302    0.621660   -0.241113
    8.600000    1.926578    1.853097    3.276307   -0.231848    0.480253   -0.124679
    8.700000    1.929830    2.412543    3.617501   -0.254565    0.786996    0.053543
    8.800000    2.212038    2.573628    3.385082   -0.242434    0.721441    0.047822
    8.900000    1.976607    2.334231    2.958220   -0.077706    0.590664    0.044085
    9.000000    2.346114    2.430548    3.037575   -0.021837    0.459740    0.144456
    9.100000    2.120305    2.244763    3.013730   -0.101623    0.291456    0.049207
    9.200000    2.374191    2.141855    3.216518    0.026418    0.414421    0.158971
    9.300000    2.249256    2.245982    2.695952    0.074587    0.253749   -0.003519
    9.400000    2.468074    2.532861    2.791949   -0.088455    0.434725   -0.112178
    9.500000    2.409365    2.004860    2.349517    0.021673    0.285836    0.105127
    9.600000    2.292191    1.943094    2.355322   -0.143363    0.144377    0.020545
    9.700000    2.422762    2.246073    2.584766   -0.086642    0.180805    0.041516
    9.800000    2.434483    2.196209    2.428445   -0.062408    0.223240    0.107935
    9.900000    2.510772    1.979693    2.500722    0.052231    0.305579    0.233284
   10.000000    2.487593    2.188317    2.296715    0.152401    0.121167    0.194866
   10.100000    2.173058    2.009239    2.134245    0.082637    0.257242    0.080741
   10.200000    2.035304    2.030118    2.089306    0.011137    0.078312    0.171061
   10.300000    1.961528    2.098781    2.347252   -0.042935    0.149922    0.089104
   10.400000    2.272974    2.176521    2.073755    0.016206   -0.010883   -0.048843
   10.500000    2.128081    1.789192    2.001518    0.049038    0.015716    0.111626
   10.600000    2.110098    1.970378    1.973776   -0.039842   -0.105690    0.076442
   10.700000    2.074256    1.867140    1.766861   -0.064338   -0.101992    0.000086
   10.800000    2.218026    1.827892    1.772949   -0.026156   -0.155812   -0.055372
   10.900000    1.953080    1.745096    1.682937   -0.087759   -0.138543    0.053058
   11.000000    1.998497    1.646574    1.763260   -0.067990   -0.210847    0.080070
   11.100000    2.040581    1.653896    1.719986   -0.108086   -0.209537    0.184706
   11.200000    2.206241    1.744048    1.767266    0.005104   -0.219942    0.061191
   11.300000    1.976047    1.835972    1.702979    0.036501   -0.070852   -0.011133
   11.400000    2.067774    2.001113    1.676472    0.020268   -0.205168    0.089636
   11.500000    1.946153    1.762811    1.563302    0.056699   -0.057628    0.041272
   12.000000    1.877381    1.729975    1.399073   -0.016221   -0.177276   -0.033541
   12.500000    1.705362    1.605310    1.488176    0.003296   -0.230998    0.053987
   13.000000    1.792078    1.645479    1.476040    0.086376   -0.157570   -0.050991
   13.500000    1.904683    1.752783    1.533104    0.014042   -0.003056   -0.083378
   14.000000    1.878875    1.828806    1.603713    0.055334   -0.046968   -0.048556
   14.500000    1.817784    1.801039    1.534374    0.149196    0.066654   -0.094755
   15.000000    1.901317    1.859824    1.602722    0.014437    0.045867   -0.072903
   15.500000    1.791328    1.827334    1.739781    0.036468    0.137813    0.034266
   16.000000    2.054314    2.076240    1.973748   -0.029909    0.194589    0.088864
   16.500000    1.980580    2.022781    2.344907    0.076831    0.124454   -0.018210
   17.000000    1.898698    1.817274    2.240392    0.172253    0.102042   -0.094733
   17.500000    2.010189    1.882956    2.490415    0.069641    0.265151    0.080639
   18.000000    2.097980    1.828817    2.423434    0.081201    0.277116    0.030558
   18.500000    1.882434    1.708719    2.188728    0.108434    0.236823   -0.038825
   19.000000    1.707044    1.716046    2.145463    0.099175    0.324088   -0.028747
   19.500000    1.695344    1.623796    2.007016   -0.030672    0.213590   -0.071084
   20.000000    1.865424    1.707227    1.960554   -0.058137    0.194029   -0.028913
   20.500000    1.640368    1.590658    1.835630   -0.050002    0.183579   -0.038208
   21.000000    1.650526    1.491757    1.836217   -0.065511    0.209823   -0.059130
   21.500000    1.574189    1.529718    1.782082   -0.118505    0.163407   -0.010337
   22.000000    1.374379    1.389219    1.530934   -0.043221    0.152736    0.074571
   22.500000    1.230796    1.246506    1.398422   -0.080667    0.063295   -0.033039
   23.000000    1.121471    1.165371    1.217662   -0.017821    0.052468   -0.018319
   23.500000    1.036398    1.095014    1.213388   -0.038576   -0.004334    0.023823
```

Every transition under 30 eV was moved up by the 1.254 eV that brings the gap to HSE06's, with its dipole kept, and ε₁ was found again. That takes the mean static permittivity from 3.15 to 2.86, with principal values from 2.75 to 2.97.

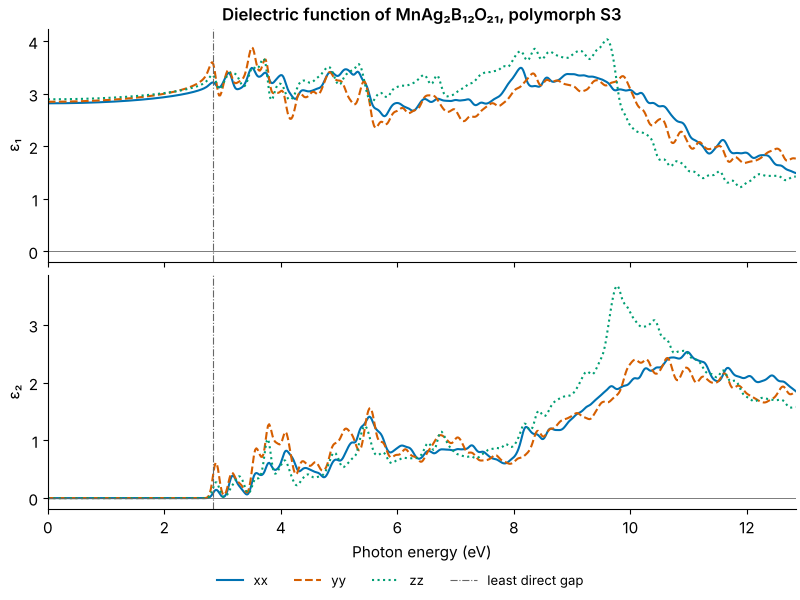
The real (top) and imaginary (bottom) diagonal parts of the dielectric tensor from independent transitions in r²SCAN+rVV10+U, moved up by 1.25 eV to HSE06's gap, smoothed by 0.05 eV.

The table gives the tensor that results, in the axes above, each value as a mean over 0.02 eV. The complex index is n + ik = √ε, the absorption coefficient is α = 4πk/λ, and the reflectance face on is |(√ε − 1)/(√ε + 1)|². In the table n, k and α are those of the mean of the tensor's diagonal, and R is the mean over its three principal polarisations.

| Energy (eV) | ε₁ xx | ε₁ yy | ε₁ zz | ε₁ xy | ε₁ xz | ε₁ yz | ε₂ xx | ε₂ yy | ε₂ zz | ε₂ xy | ε₂ xz | ε₂ yz | n | k | α (1/µm) | R (%) |
| --- | --- | --- | --- | --- | --- | --- | --- | --- | --- | --- | --- | --- | --- | --- | --- | --- |
| 0.0 | 2.82 | 2.85 | 2.90 | -0.09 | -0.04 | 0.04 | 0.00 | 0.00 | 0.00 | 0.00 | 0.00 | 0.00 | 1.690 | 0.000 | 0.00 | 6.6 |
| 0.5 | 2.83 | 2.86 | 2.90 | -0.09 | -0.04 | 0.04 | 0.00 | 0.00 | 0.00 | 0.00 | 0.00 | 0.00 | 1.692 | 0.000 | 0.00 | 6.6 |
| 1.0 | 2.85 | 2.88 | 2.92 | -0.09 | -0.04 | 0.04 | 0.00 | 0.00 | 0.00 | 0.00 | 0.00 | 0.00 | 1.699 | 0.000 | 0.00 | 6.7 |
| 1.5 | 2.88 | 2.93 | 2.96 | -0.10 | -0.04 | 0.03 | 0.00 | 0.00 | 0.00 | 0.00 | 0.00 | 0.00 | 1.710 | 0.000 | 0.00 | 6.9 |
| 1.9 | 2.93 | 2.99 | 3.00 | -0.11 | -0.04 | 0.02 | 0.00 | 0.00 | 0.00 | 0.00 | 0.00 | 0.00 | 1.724 | 0.000 | 0.00 | 7.1 |
| 2.0 | 2.94 | 3.00 | 3.02 | -0.12 | -0.04 | 0.02 | 0.00 | 0.00 | 0.00 | 0.00 | 0.00 | 0.00 | 1.728 | 0.000 | 0.00 | 7.1 |
| 2.1 | 2.95 | 3.03 | 3.03 | -0.12 | -0.04 | 0.01 | 0.00 | 0.00 | 0.00 | 0.00 | 0.00 | 0.00 | 1.733 | 0.000 | 0.00 | 7.2 |
| 2.2 | 2.97 | 3.05 | 3.05 | -0.13 | -0.04 | 0.01 | 0.00 | 0.00 | 0.00 | 0.00 | 0.00 | 0.00 | 1.739 | 0.000 | 0.00 | 7.3 |
| 2.3 | 2.99 | 3.08 | 3.07 | -0.14 | -0.04 | 0.00 | 0.00 | 0.00 | 0.00 | 0.00 | 0.00 | 0.00 | 1.746 | 0.000 | 0.00 | 7.4 |
| 2.4 | 3.01 | 3.11 | 3.09 | -0.14 | -0.04 | -0.01 | 0.00 | 0.00 | 0.00 | 0.00 | 0.00 | 0.00 | 1.753 | 0.000 | 0.00 | 7.5 |
| 2.5 | 3.04 | 3.16 | 3.12 | -0.16 | -0.04 | -0.02 | 0.00 | 0.00 | 0.00 | 0.00 | 0.00 | 0.00 | 1.762 | 0.000 | 0.00 | 7.6 |
| 2.6 | 3.07 | 3.22 | 3.16 | -0.17 | -0.03 | -0.04 | 0.00 | 0.00 | 0.00 | 0.00 | 0.00 | 0.00 | 1.774 | 0.000 | 0.00 | 7.8 |
| 2.7 | 3.11 | 3.31 | 3.21 | -0.19 | -0.03 | -0.07 | 0.00 | 0.00 | 0.00 | 0.00 | 0.00 | 0.00 | 1.792 | 0.000 | 0.00 | 8.0 |
| 2.8 | 3.19 | 3.55 | 3.33 | -0.25 | -0.03 | -0.17 | 0.00 | 0.00 | 0.00 | 0.00 | 0.00 | 0.00 | 1.833 | 0.000 | 0.00 | 8.6 |
| 2.9 | 3.07 | 2.70 | 3.02 | -0.06 | -0.06 | 0.21 | 0.30 | 1.16 | 0.56 | -0.25 | 0.02 | -0.53 | 1.723 | 0.196 | 5.75 | 8.1 |
| 3.0 | 3.19 | 3.14 | 3.19 | -0.17 | -0.05 | 0.06 | 0.00 | 0.00 | 0.00 | 0.00 | 0.00 | 0.00 | 1.782 | 0.000 | 0.00 | 7.9 |
| 3.1 | 3.52 | 3.70 | 3.44 | -0.32 | -0.08 | -0.13 | 0.04 | 0.11 | 0.03 | -0.03 | 0.00 | -0.04 | 1.884 | 0.015 | 0.49 | 9.4 |
| 3.2 | 2.83 | 2.95 | 3.29 | -0.12 | 0.05 | 0.24 | 0.34 | 0.24 | 0.18 | 0.00 | -0.10 | -0.12 | 1.740 | 0.073 | 2.37 | 7.4 |
| 3.3 | 3.04 | 3.17 | 3.08 | -0.15 | 0.20 | 0.00 | 0.15 | 0.19 | 0.36 | -0.03 | -0.09 | 0.12 | 1.762 | 0.066 | 2.22 | 7.7 |
| 3.4 | 3.18 | 3.34 | 3.07 | -0.40 | 0.02 | -0.29 | 0.00 | 0.00 | 0.01 | 0.00 | 0.00 | 0.00 | 1.788 | 0.001 | 0.04 | 7.9 |
| 3.5 | 3.73 | 4.26 | 3.62 | -0.81 | 0.21 | -0.43 | 0.15 | 0.19 | 0.07 | -0.15 | 0.03 | -0.03 | 1.967 | 0.035 | 1.23 | 10.5 |
| 3.6 | 3.24 | 3.28 | 3.34 | -0.25 | 0.01 | -0.32 | 0.37 | 0.77 | 0.23 | -0.47 | 0.21 | -0.37 | 1.817 | 0.126 | 4.58 | 8.8 |
| 3.7 | 3.18 | 3.27 | 3.50 | -0.12 | -0.02 | -0.17 | 0.56 | 0.75 | 0.75 | -0.30 | 0.00 | -0.45 | 1.830 | 0.188 | 7.06 | 9.1 |
| 3.8 | 2.92 | 2.37 | 1.88 | 0.55 | -0.97 | 1.22 | 0.53 | 1.08 | 0.57 | -0.60 | 0.22 | -0.58 | 1.563 | 0.233 | 8.99 | 10.1 |
| 3.9 | 3.26 | 3.13 | 3.14 | 0.05 | -0.27 | 0.21 | 0.48 | 0.99 | 0.40 | -0.45 | 0.10 | -0.50 | 1.791 | 0.175 | 6.90 | 8.9 |
| 4.0 | 3.26 | 2.81 | 3.09 | 0.04 | -0.16 | 0.42 | 0.69 | 0.79 | 0.64 | -0.13 | -0.06 | -0.35 | 1.759 | 0.201 | 8.15 | 8.3 |
| 4.1 | 2.66 | 2.00 | 2.59 | 0.72 | -0.47 | 0.81 | 0.88 | 1.35 | 0.75 | -0.85 | 0.49 | -0.76 | 1.587 | 0.313 | 13.02 | 10.2 |
| 4.2 | 2.87 | 2.27 | 2.80 | 0.65 | -0.37 | 0.79 | 0.48 | 0.43 | 0.27 | -0.14 | -0.07 | -0.15 | 1.631 | 0.121 | 5.15 | 6.3 |
| 4.3 | 3.07 | 3.34 | 3.26 | -0.12 | -0.12 | 0.38 | 0.12 | 0.22 | 0.09 | -0.04 | 0.00 | 0.01 | 1.796 | 0.041 | 1.77 | 8.1 |
| 4.4 | 3.09 | 3.02 | 3.32 | 0.19 | -0.25 | 0.41 | 0.50 | 0.48 | 0.29 | -0.23 | -0.12 | 0.11 | 1.777 | 0.120 | 5.36 | 8.0 |
| 4.5 | 3.04 | 3.03 | 3.19 | 0.11 | -0.16 | 0.16 | 0.44 | 0.44 | 0.39 | -0.21 | 0.05 | -0.21 | 1.760 | 0.120 | 5.47 | 7.8 |
| 4.6 | 3.09 | 3.10 | 3.34 | 0.10 | -0.24 | 0.21 | 0.44 | 0.85 | 0.34 | -0.14 | -0.04 | -0.09 | 1.788 | 0.152 | 7.08 | 8.3 |
| 4.7 | 2.97 | 3.05 | 3.31 | 0.15 | -0.26 | 0.28 | 0.37 | 0.39 | 0.34 | -0.09 | -0.04 | -0.09 | 1.766 | 0.103 | 4.93 | 7.8 |
| 4.8 | 3.36 | 3.34 | 3.44 | 0.13 | -0.42 | 0.14 | 0.28 | 0.29 | 0.35 | -0.02 | -0.12 | -0.14 | 1.841 | 0.084 | 4.10 | 8.8 |
| 4.9 | 3.46 | 3.17 | 3.37 | 0.00 | -0.38 | 0.30 | 0.64 | 1.03 | 0.85 | 0.00 | -0.44 | -0.43 | 1.840 | 0.228 | 11.34 | 9.5 |
| 5.0 | 3.29 | 3.20 | 3.01 | -0.24 | -0.09 | 0.58 | 0.68 | 0.92 | 0.78 | -0.18 | -0.40 | -0.12 | 1.793 | 0.221 | 11.22 | 8.8 |
| 5.1 | 3.53 | 3.15 | 3.46 | 0.06 | -0.19 | 0.46 | 0.83 | 1.42 | 0.63 | -0.45 | -0.17 | -0.11 | 1.856 | 0.259 | 13.39 | 9.9 |
| 5.2 | 3.53 | 2.94 | 3.55 | 0.25 | -0.31 | 0.51 | 0.90 | 1.05 | 0.56 | -0.38 | -0.14 | -0.07 | 1.842 | 0.228 | 12.01 | 9.5 |
| 5.3 | 3.52 | 2.75 | 3.58 | 0.36 | -0.49 | 0.50 | 0.61 | 0.80 | 0.49 | -0.11 | -0.07 | 0.09 | 1.820 | 0.174 | 9.36 | 8.8 |
| 5.4 | 3.07 | 3.33 | 3.48 | 0.20 | 0.00 | 0.46 | 1.04 | 0.66 | 1.22 | 0.02 | -0.65 | 0.02 | 1.834 | 0.265 | 14.52 | 9.7 |
| 5.5 | 3.28 | 3.14 | 3.04 | 0.10 | 0.05 | 0.33 | 1.20 | 1.33 | 0.94 | -0.04 | -0.21 | 0.23 | 1.804 | 0.321 | 17.89 | 9.4 |
| 5.6 | 2.69 | 2.15 | 2.91 | 0.40 | 0.11 | 0.33 | 1.13 | 1.31 | 0.62 | -0.13 | -0.01 | 0.27 | 1.637 | 0.312 | 17.71 | 7.4 |
| 5.7 | 2.76 | 2.52 | 3.03 | 0.32 | 0.11 | 0.28 | 1.09 | 0.86 | 0.65 | 0.09 | -0.05 | 0.27 | 1.684 | 0.258 | 14.92 | 7.3 |
| 5.8 | 2.52 | 2.24 | 2.81 | 0.11 | -0.03 | -0.02 | 0.80 | 0.78 | 0.63 | 0.07 | -0.12 | 0.28 | 1.605 | 0.229 | 13.48 | 6.2 |
| 5.9 | 2.81 | 2.60 | 3.07 | 0.15 | 0.00 | 0.13 | 0.80 | 0.59 | 0.47 | 0.09 | -0.19 | 0.09 | 1.691 | 0.183 | 10.93 | 7.1 |
| 6.0 | 2.79 | 2.62 | 3.07 | -0.02 | 0.06 | 0.06 | 0.90 | 0.71 | 0.60 | 0.06 | -0.16 | 0.07 | 1.695 | 0.217 | 13.22 | 7.3 |
| 6.1 | 2.70 | 2.89 | 3.14 | -0.01 | 0.06 | -0.02 | 0.91 | 0.74 | 0.71 | -0.02 | -0.14 | 0.08 | 1.721 | 0.229 | 14.16 | 7.7 |
| 6.2 | 2.80 | 2.63 | 3.19 | 0.07 | 0.10 | 0.17 | 0.89 | 0.68 | 0.66 | 0.00 | -0.11 | -0.09 | 1.708 | 0.217 | 13.62 | 7.5 |
| 6.3 | 2.68 | 2.77 | 3.20 | 0.23 | 0.16 | 0.25 | 0.78 | 0.72 | 0.71 | 0.03 | -0.18 | -0.02 | 1.712 | 0.215 | 13.74 | 7.5 |
| 6.4 | 2.84 | 2.77 | 3.28 | 0.09 | 0.10 | 0.24 | 0.71 | 0.53 | 0.74 | 0.10 | -0.04 | 0.12 | 1.732 | 0.190 | 12.34 | 7.6 |
| 6.5 | 2.87 | 2.93 | 3.34 | 0.11 | 0.30 | 0.38 | 0.87 | 0.79 | 1.03 | 0.14 | 0.21 | 0.04 | 1.764 | 0.254 | 16.72 | 8.4 |
| 6.6 | 2.81 | 3.00 | 3.03 | -0.11 | -0.05 | 0.20 | 0.76 | 0.80 | 0.82 | 0.08 | 0.08 | 0.07 | 1.731 | 0.229 | 15.31 | 7.8 |
| 6.7 | 2.97 | 2.91 | 3.58 | 0.15 | 0.21 | 0.47 | 0.86 | 1.05 | 1.23 | 0.11 | 0.33 | 0.29 | 1.800 | 0.291 | 19.74 | 9.1 |
| 6.8 | 2.92 | 2.76 | 3.04 | 0.01 | -0.20 | 0.22 | 0.88 | 1.15 | 1.16 | 0.00 | 0.08 | 0.25 | 1.733 | 0.308 | 21.20 | 8.4 |
| 6.9 | 2.88 | 2.67 | 3.06 | -0.02 | -0.14 | 0.27 | 0.94 | 1.03 | 0.94 | -0.11 | -0.10 | 0.18 | 1.718 | 0.282 | 19.71 | 8.0 |
| 7.0 | 2.95 | 2.82 | 3.03 | 0.07 | 0.00 | 0.24 | 0.85 | 1.09 | 0.71 | -0.10 | -0.18 | 0.08 | 1.731 | 0.255 | 18.12 | 8.0 |
| 7.1 | 2.92 | 2.57 | 3.09 | 0.05 | -0.08 | 0.28 | 0.74 | 0.92 | 0.61 | -0.12 | -0.17 | 0.07 | 1.706 | 0.222 | 15.94 | 7.5 |
| 7.2 | 2.85 | 2.57 | 3.17 | 0.17 | 0.07 | 0.30 | 0.74 | 0.66 | 0.56 | -0.03 | -0.11 | 0.12 | 1.703 | 0.191 | 13.96 | 7.2 |
| 7.3 | 2.73 | 2.54 | 3.15 | 0.10 | 0.08 | 0.18 | 0.93 | 0.80 | 0.67 | 0.11 | -0.05 | 0.15 | 1.692 | 0.236 | 17.48 | 7.3 |
| 7.4 | 2.79 | 2.60 | 3.33 | 0.16 | 0.03 | 0.19 | 0.73 | 0.59 | 0.65 | 0.08 | -0.07 | 0.18 | 1.716 | 0.191 | 14.33 | 7.4 |
| 7.5 | 2.71 | 2.66 | 3.35 | 0.00 | 0.02 | 0.15 | 0.81 | 0.65 | 0.75 | 0.15 | -0.14 | 0.18 | 1.718 | 0.215 | 16.31 | 7.6 |
| 7.6 | 2.75 | 2.71 | 3.28 | -0.03 | 0.07 | 0.16 | 0.72 | 0.66 | 0.88 | 0.14 | -0.14 | 0.12 | 1.721 | 0.219 | 16.84 | 7.6 |
| 7.7 | 2.89 | 2.70 | 3.39 | -0.12 | -0.06 | 0.04 | 0.62 | 0.72 | 0.82 | 0.11 | -0.06 | 0.19 | 1.742 | 0.207 | 16.16 | 7.9 |
| 7.8 | 2.98 | 2.80 | 3.52 | -0.03 | 0.13 | 0.17 | 0.57 | 0.59 | 0.75 | 0.02 | -0.14 | 0.10 | 1.770 | 0.180 | 14.20 | 8.1 |
| 7.9 | 3.18 | 2.85 | 3.37 | -0.13 | -0.04 | 0.03 | 0.54 | 0.49 | 0.78 | 0.03 | -0.07 | 0.12 | 1.778 | 0.170 | 13.60 | 8.2 |
| 8.0 | 3.29 | 3.05 | 3.65 | -0.02 | 0.20 | 0.12 | 0.63 | 0.56 | 0.85 | -0.04 | -0.15 | -0.02 | 1.833 | 0.185 | 15.04 | 9.0 |
| 8.1 | 3.41 | 3.03 | 3.70 | -0.04 | 0.10 | 0.21 | 0.86 | 0.72 | 1.04 | -0.06 | -0.07 | 0.12 | 1.854 | 0.236 | 19.36 | 9.5 |
| 8.2 | 3.16 | 3.21 | 3.43 | -0.05 | 0.04 | 0.15 | 1.40 | 0.77 | 1.36 | 0.11 | 0.19 | 0.24 | 1.835 | 0.320 | 26.59 | 9.9 |
| 8.3 | 3.07 | 3.38 | 3.68 | -0.11 | 0.00 | 0.22 | 1.19 | 0.86 | 1.14 | 0.10 | 0.26 | 0.21 | 1.860 | 0.286 | 24.06 | 10.0 |
| 8.4 | 3.16 | 3.29 | 3.87 | -0.09 | -0.13 | 0.17 | 1.19 | 1.36 | 1.74 | 0.12 | 0.30 | 0.41 | 1.893 | 0.378 | 32.18 | 11.0 |
| 8.5 | 3.23 | 3.23 | 3.68 | -0.04 | -0.20 | 0.12 | 0.90 | 0.96 | 1.37 | 0.03 | 0.03 | 0.21 | 1.862 | 0.289 | 24.92 | 10.0 |
| 8.6 | 3.34 | 3.32 | 3.86 | -0.08 | 0.04 | 0.22 | 1.32 | 1.27 | 1.52 | 0.01 | -0.08 | 0.11 | 1.906 | 0.360 | 31.34 | 11.1 |
| 8.7 | 3.25 | 3.29 | 3.74 | -0.02 | -0.08 | 0.21 | 1.16 | 1.20 | 1.68 | 0.04 | 0.05 | 0.28 | 1.886 | 0.357 | 31.50 | 10.8 |
| 8.8 | 3.28 | 3.24 | 3.70 | -0.03 | -0.12 | 0.16 | 1.14 | 1.32 | 1.73 | 0.00 | 0.04 | 0.21 | 1.882 | 0.372 | 33.14 | 10.8 |
| 8.9 | 3.41 | 3.20 | 3.68 | 0.02 | -0.18 | 0.13 | 1.25 | 1.30 | 1.79 | 0.07 | -0.02 | 0.13 | 1.891 | 0.383 | 34.53 | 11.0 |
| 9.0 | 3.36 | 3.16 | 3.76 | -0.09 | -0.18 | 0.34 | 1.33 | 1.42 | 1.78 | 0.17 | 0.00 | 0.29 | 1.894 | 0.399 | 36.37 | 11.2 |
| 9.1 | 3.32 | 3.04 | 3.80 | -0.16 | -0.19 | 0.29 | 1.48 | 1.54 | 1.88 | 0.00 | -0.23 | 0.26 | 1.890 | 0.431 | 39.77 | 11.4 |
| 9.2 | 3.36 | 3.06 | 3.77 | -0.23 | -0.17 | 0.23 | 1.49 | 1.38 | 2.10 | 0.04 | -0.26 | 0.33 | 1.895 | 0.438 | 40.81 | 11.5 |
| 9.3 | 3.31 | 3.09 | 3.57 | -0.10 | 0.00 | 0.14 | 1.53 | 1.23 | 2.07 | -0.05 | -0.34 | 0.31 | 1.874 | 0.430 | 40.54 | 11.3 |
| 9.4 | 3.31 | 3.29 | 3.88 | -0.23 | 0.10 | 0.29 | 1.69 | 1.47 | 2.11 | 0.00 | -0.23 | 0.33 | 1.924 | 0.456 | 43.46 | 12.1 |
| 9.5 | 3.29 | 3.25 | 3.86 | -0.18 | 0.00 | 0.18 | 1.78 | 1.71 | 2.37 | -0.21 | -0.26 | 0.40 | 1.929 | 0.506 | 48.73 | 12.6 |
| 9.6 | 3.20 | 3.12 | 4.14 | -0.16 | 0.04 | 0.28 | 1.88 | 1.63 | 2.82 | -0.14 | -0.35 | 0.40 | 1.944 | 0.542 | 52.78 | 13.1 |
| 9.7 | 2.98 | 3.19 | 3.76 | -0.15 | 0.22 | 0.20 | 1.99 | 1.79 | 3.48 | -0.27 | -0.38 | 0.68 | 1.924 | 0.629 | 61.82 | 13.9 |
| 9.8 | 3.08 | 3.20 | 2.77 | -0.03 | 0.38 | -0.05 | 1.94 | 1.80 | 3.93 | -0.24 | -0.18 | 0.63 | 1.867 | 0.685 | 68.00 | 14.4 |
| 9.9 | 3.00 | 3.35 | 2.60 | -0.03 | 0.37 | 0.07 | 1.96 | 2.14 | 3.29 | -0.23 | -0.08 | 0.51 | 1.851 | 0.665 | 66.76 | 13.9 |
| 10.0 | 3.07 | 3.04 | 2.25 | 0.10 | 0.30 | -0.19 | 1.98 | 2.24 | 3.04 | -0.35 | 0.11 | 0.50 | 1.799 | 0.672 | 68.09 | 13.6 |
| 10.1 | 2.90 | 2.79 | 2.27 | 0.19 | 0.23 | -0.24 | 2.10 | 2.40 | 2.99 | -0.28 | 0.06 | 0.48 | 1.774 | 0.704 | 72.03 | 13.7 |
| 10.2 | 3.11 | 2.74 | 2.25 | 0.21 | 0.21 | -0.30 | 2.20 | 2.29 | 2.94 | -0.03 | 0.12 | 0.48 | 1.784 | 0.694 | 71.73 | 13.7 |
| 10.3 | 2.74 | 2.46 | 2.16 | 0.08 | 0.08 | -0.31 | 2.27 | 2.49 | 2.95 | 0.00 | 0.15 | 0.34 | 1.733 | 0.742 | 77.42 | 13.8 |
| 10.4 | 2.87 | 2.41 | 2.13 | 0.16 | 0.10 | -0.19 | 2.19 | 2.07 | 3.08 | -0.06 | 0.11 | 0.34 | 1.723 | 0.709 | 74.78 | 13.2 |
| 10.5 | 2.72 | 2.57 | 1.69 | 0.07 | 0.02 | -0.26 | 2.21 | 2.18 | 2.82 | 0.02 | 0.06 | 0.27 | 1.684 | 0.714 | 75.94 | 13.2 |
| 10.6 | 2.80 | 2.57 | 1.85 | 0.00 | 0.03 | -0.17 | 2.39 | 2.45 | 2.79 | -0.05 | -0.01 | 0.47 | 1.719 | 0.739 | 79.40 | 13.7 |
| 10.7 | 2.60 | 2.00 | 1.52 | 0.10 | 0.21 | -0.37 | 2.43 | 2.34 | 2.55 | -0.10 | -0.06 | 0.31 | 1.615 | 0.755 | 81.83 | 13.3 |
| 10.8 | 2.46 | 2.17 | 1.83 | 0.02 | 0.11 | -0.35 | 2.44 | 1.96 | 2.64 | -0.05 | 0.16 | 0.26 | 1.634 | 0.718 | 78.64 | 12.6 |
| 10.9 | 2.51 | 2.35 | 1.71 | 0.11 | 0.14 | -0.29 | 2.49 | 2.30 | 2.60 | -0.18 | 0.01 | 0.12 | 1.656 | 0.744 | 82.16 | 13.2 |
| 11.0 | 2.17 | 2.05 | 1.44 | 0.06 | 0.14 | -0.25 | 2.67 | 2.30 | 2.51 | 0.05 | 0.20 | 0.20 | 1.584 | 0.787 | 87.70 | 13.4 |
| 11.1 | 2.12 | 1.87 | 1.55 | 0.19 | 0.13 | -0.24 | 2.38 | 1.95 | 2.39 | -0.02 | 0.11 | 0.25 | 1.541 | 0.728 | 81.87 | 12.0 |
| 11.2 | 2.01 | 2.14 | 1.40 | 0.15 | 0.03 | -0.38 | 2.31 | 2.12 | 2.31 | -0.01 | 0.21 | 0.16 | 1.543 | 0.727 | 82.57 | 12.2 |
| 11.3 | 1.87 | 1.96 | 1.41 | 0.03 | -0.05 | -0.23 | 2.34 | 2.03 | 2.11 | 0.15 | 0.14 | 0.17 | 1.504 | 0.718 | 82.20 | 11.5 |
| 11.4 | 1.88 | 2.00 | 1.48 | -0.02 | 0.03 | -0.41 | 2.04 | 1.94 | 2.17 | 0.07 | 0.13 | 0.19 | 1.500 | 0.683 | 78.90 | 11.0 |
| 11.5 | 2.00 | 2.00 | 1.55 | -0.03 | -0.08 | -0.34 | 2.05 | 1.95 | 1.99 | 0.00 | 0.18 | 0.08 | 1.512 | 0.660 | 76.98 | 10.6 |
| 11.6 | 2.22 | 1.98 | 1.44 | 0.06 | -0.09 | -0.41 | 2.17 | 2.20 | 2.33 | -0.06 | -0.02 | 0.13 | 1.549 | 0.721 | 84.71 | 12.1 |
| 11.7 | 1.92 | 1.62 | 1.34 | 0.06 | 0.06 | -0.36 | 2.34 | 1.98 | 1.97 | 0.08 | 0.05 | -0.07 | 1.463 | 0.717 | 84.99 | 11.3 |
| 11.8 | 1.89 | 1.87 | 1.34 | -0.05 | -0.05 | -0.41 | 2.10 | 1.96 | 2.12 | 0.06 | 0.06 | -0.02 | 1.479 | 0.697 | 83.33 | 11.1 |
| 11.9 | 1.82 | 1.69 | 1.18 | -0.04 | -0.07 | -0.34 | 2.09 | 1.93 | 1.82 | -0.08 | 0.09 | -0.12 | 1.424 | 0.684 | 82.45 | 10.5 |
| 12.0 | 1.91 | 1.70 | 1.35 | 0.02 | -0.04 | -0.30 | 2.05 | 1.75 | 1.72 | 0.02 | -0.02 | -0.11 | 1.437 | 0.641 | 78.02 | 9.6 |
| 12.1 | 1.74 | 1.72 | 1.35 | -0.02 | 0.07 | -0.26 | 2.08 | 1.73 | 1.63 | -0.06 | 0.03 | -0.16 | 1.418 | 0.639 | 78.37 | 9.4 |
| 12.2 | 1.86 | 1.75 | 1.48 | 0.04 | 0.05 | -0.27 | 2.01 | 1.66 | 1.71 | -0.09 | 0.04 | -0.14 | 1.443 | 0.621 | 76.82 | 9.2 |
| 12.3 | 1.81 | 1.82 | 1.42 | 0.04 | 0.04 | -0.19 | 2.06 | 1.65 | 1.75 | -0.08 | 0.16 | -0.20 | 1.442 | 0.631 | 78.67 | 9.4 |
| 12.4 | 1.83 | 1.91 | 1.44 | 0.16 | -0.11 | -0.14 | 2.12 | 1.71 | 1.69 | -0.10 | 0.13 | -0.27 | 1.458 | 0.631 | 79.29 | 9.5 |
| 12.5 | 1.63 | 2.01 | 1.46 | 0.13 | -0.09 | -0.05 | 2.05 | 1.73 | 1.66 | 0.05 | 0.01 | -0.15 | 1.447 | 0.627 | 79.46 | 9.4 |
| 12.6 | 1.68 | 1.94 | 1.43 | 0.07 | -0.02 | -0.15 | 2.01 | 1.94 | 1.70 | -0.03 | 0.04 | -0.13 | 1.451 | 0.650 | 83.00 | 9.8 |
| 12.7 | 1.54 | 1.68 | 1.35 | 0.11 | -0.08 | -0.03 | 1.91 | 1.75 | 1.55 | 0.09 | 0.06 | -0.14 | 1.384 | 0.627 | 80.74 | 8.9 |
| 12.8 | 1.49 | 1.79 | 1.43 | 0.04 | -0.08 | -0.11 | 1.88 | 1.82 | 1.56 | 0.06 | 0.04 | -0.07 | 1.401 | 0.626 | 81.24 | 9.0 |
| 13.0 | 1.73 | 1.75 | 1.46 | -0.05 | -0.04 | -0.11 | 1.59 | 1.80 | 1.57 | -0.01 | 0.06 | -0.17 | 1.411 | 0.585 | 77.13 | 8.3 |
| 13.5 | 1.70 | 1.68 | 1.66 | 0.01 | -0.06 | -0.09 | 1.77 | 1.67 | 1.42 | -0.07 | 0.00 | -0.11 | 1.417 | 0.571 | 78.16 | 8.1 |
| 14.0 | 1.72 | 1.71 | 1.69 | 0.12 | -0.10 | 0.05 | 1.73 | 1.57 | 1.34 | 0.00 | -0.04 | -0.16 | 1.416 | 0.547 | 77.62 | 7.7 |
| 14.5 | 1.76 | 1.79 | 1.68 | 0.04 | -0.03 | 0.21 | 1.75 | 1.72 | 1.46 | 0.07 | -0.10 | -0.07 | 1.438 | 0.572 | 84.03 | 8.3 |
| 15.0 | 1.60 | 1.66 | 1.72 | 0.12 | 0.09 | 0.12 | 1.98 | 1.75 | 1.53 | 0.13 | -0.11 | -0.03 | 1.427 | 0.614 | 93.31 | 9.0 |
| 15.5 | 1.57 | 1.63 | 1.77 | 0.02 | 0.04 | 0.20 | 1.90 | 1.69 | 1.54 | 0.13 | -0.05 | -0.03 | 1.420 | 0.602 | 94.57 | 8.8 |
| 16.0 | 1.39 | 1.48 | 1.77 | -0.10 | 0.07 | 0.17 | 1.87 | 1.98 | 1.60 | -0.01 | -0.05 | 0.01 | 1.403 | 0.648 | 105.01 | 9.5 |
| 16.5 | 1.42 | 1.48 | 1.82 | -0.01 | 0.12 | 0.25 | 1.89 | 1.86 | 1.82 | -0.06 | 0.03 | 0.04 | 1.416 | 0.656 | 109.68 | 9.8 |
| 17.0 | 1.41 | 1.47 | 1.87 | 0.04 | 0.13 | 0.13 | 1.87 | 2.00 | 1.73 | -0.05 | 0.10 | -0.08 | 1.420 | 0.658 | 113.33 | 9.8 |
| 17.5 | 1.33 | 1.40 | 1.86 | 0.03 | -0.09 | 0.09 | 1.79 | 1.85 | 2.03 | 0.06 | 0.02 | 0.20 | 1.407 | 0.673 | 119.30 | 9.9 |
| 18.0 | 0.90 | 0.92 | 1.54 | 0.26 | -0.13 | 0.17 | 2.14 | 2.18 | 2.13 | 0.11 | -0.08 | -0.04 | 1.331 | 0.808 | 147.49 | 13.0 |
| 18.5 | 1.12 | 0.83 | 1.37 | -0.08 | 0.07 | 0.29 | 1.99 | 1.84 | 2.36 | 0.16 | -0.06 | 0.15 | 1.313 | 0.784 | 147.07 | 12.1 |
| 19.0 | 0.99 | 0.84 | 1.17 | -0.05 | -0.02 | 0.17 | 2.02 | 1.81 | 2.52 | 0.12 | 0.05 | 0.32 | 1.293 | 0.820 | 157.83 | 12.8 |
| 19.5 | 0.74 | 0.78 | 0.79 | 0.00 | -0.11 | 0.05 | 1.95 | 1.71 | 2.25 | 0.12 | 0.04 | 0.30 | 1.200 | 0.820 | 162.07 | 12.9 |
| 20.0 | 0.56 | 0.62 | 0.59 | -0.01 | -0.03 | 0.02 | 1.86 | 1.70 | 2.13 | 0.09 | -0.01 | 0.20 | 1.135 | 0.835 | 169.24 | 13.6 |
| 20.5 | 0.59 | 0.69 | 0.44 | -0.19 | -0.03 | -0.04 | 1.83 | 1.73 | 2.13 | 0.05 | -0.07 | 0.24 | 1.130 | 0.839 | 174.33 | 13.8 |
| 21.0 | 0.38 | 0.50 | 0.35 | -0.16 | 0.04 | -0.10 | 1.77 | 1.75 | 1.95 | -0.05 | -0.11 | 0.16 | 1.069 | 0.854 | 181.81 | 14.7 |
| 21.5 | 0.36 | 0.41 | 0.30 | -0.07 | 0.01 | -0.06 | 1.73 | 1.60 | 2.06 | -0.07 | 0.01 | 0.24 | 1.046 | 0.859 | 187.27 | 15.0 |
| 22.0 | 0.30 | 0.35 | 0.16 | -0.09 | 0.02 | -0.12 | 1.63 | 1.56 | 1.88 | -0.09 | -0.07 | 0.24 | 0.996 | 0.848 | 189.08 | 15.2 |
| 22.5 | 0.14 | 0.32 | 0.08 | -0.02 | 0.05 | -0.14 | 1.60 | 1.45 | 1.84 | -0.12 | -0.02 | 0.19 | 0.954 | 0.854 | 194.80 | 16.0 |
| 23.0 | 0.14 | 0.23 | 0.02 | 0.05 | 0.04 | -0.21 | 1.41 | 1.41 | 1.59 | -0.08 | -0.01 | 0.13 | 0.896 | 0.820 | 191.20 | 16.0 |
| 23.5 | 0.11 | 0.23 | -0.05 | -0.02 | 0.03 | -0.15 | 1.34 | 1.30 | 1.42 | -0.09 | -0.03 | 0.07 | 0.853 | 0.793 | 188.82 | 16.0 |
| 24.0 | 0.09 | 0.21 | 0.02 | 0.03 | 0.02 | -0.13 | 1.18 | 1.19 | 1.35 | -0.05 | -0.02 | 0.03 | 0.822 | 0.755 | 183.54 | 15.5 |
| 24.5 | 0.04 | 0.17 | 0.00 | 0.04 | 0.06 | -0.15 | 1.13 | 1.13 | 1.26 | -0.02 | 0.00 | 0.04 | 0.791 | 0.742 | 184.34 | 15.9 |
| 25.0 | 0.13 | 0.15 | -0.06 | 0.05 | 0.01 | -0.09 | 1.01 | 1.07 | 1.14 | -0.04 | 0.00 | 0.02 | 0.758 | 0.707 | 179.14 | 15.6 |

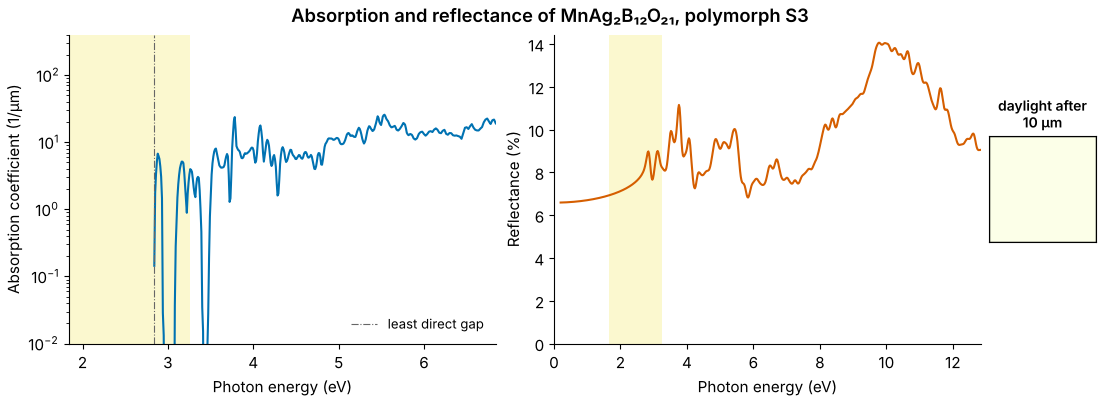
The absorption coefficient of the mean permittivity (left), and the reflectance face on as a mean over polarisations, smoothed by 0.05 eV (middle), moved up by 1.25 eV to HSE06's gap. Yellow marks the visible range. The square is the colour of daylight after 10 µm of the crystal, with no loss to reflection.

Daylight that has passed 10 µm of the crystal has the CIELAB coordinates L* 100, a* -6, b* 12, which is pale yellow-green. With no shift it has L* 53, a* -22, b* 91, which is yellow. Daylight and the eye are the CIE's standards, D65 and the observer of 1931.

These are the most prominent peaks of the mean ε₂ between bands below 13 eV, after smoothing by 0.1 eV. The shares are those of the transitions within 0.25 eV of each, by the shells on which they start and end.

| Energy (eV) | ε₂ | Largest shares |
| --- | --- | --- |
| 3.82 | 0.76 | Ag d → Mn d 46%, O p → Mn d 19% and Ag d → O p 17% |
| 5.50 | 1.22 | O p → Mn d 55%, O p → O p 16% and Ag d → Mn d 12% |
| 6.78 | 0.96 | O p → Mn d 48% and O p → O p 16% |
| 10.28 | 2.51 | O p → B p 32% and O p → O p 21% |

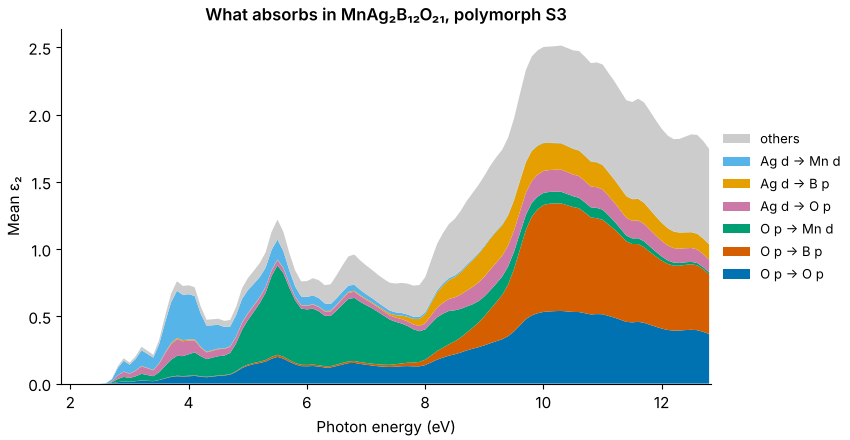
The mean ε₂, moved up by 1.25 eV to HSE06's gap, smoothed by 0.1 eV and split by the shells on which its transitions start and end. The shares are those at the coarser mesh's points, by the states' weights in the atoms' spheres.

#### Energy loss and films

A fast electron loses energy in proportion to −Im(1/ε), which peaks at a plasmon, where ε₁ passes through zero. A peak at which ε₁ stays far from zero comes from transitions between bands, and the main plasmon can lie above the range shown. Local fields, which are left out, move such peaks, and transitions above 30 eV count here only by their static part. The curve is highest near the end of its range, and isn't reliable there, since local fields can damp such a rise strongly and the calculated bands are running out.

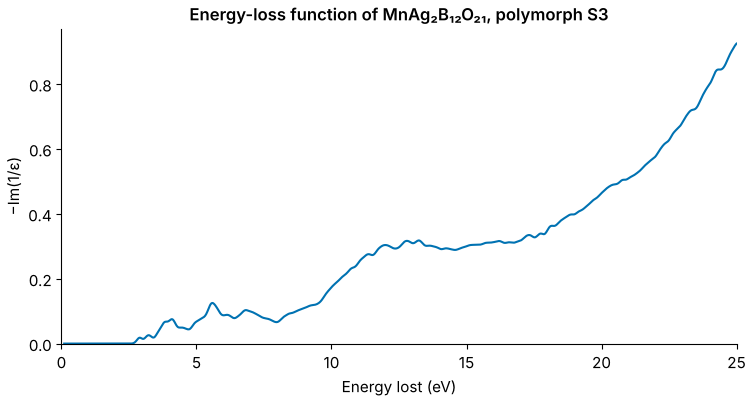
The loss function of the mean permittivity, as fast electrons would see it at small angles, moved up by 1.25 eV to HSE06's gap, smoothed by 0.1 eV.

A free-standing film of thickness d passes the share |(1 − r²) e^(iδ) / (1 − r² e^(2iδ))|² of the light, with r = (√ε − 1)/(√ε + 1) and δ = 2π √ε d/λ. The table gives it in %, for the mean permittivity.

| Wavelength (nm) | 50 nm | 200 nm | 1000 nm |
| --- | --- | --- | --- |
| 193 | 51.6 | 7.9 | 0.0 |
| 248 | 49.2 | 9.1 | 0.0 |
| 355 | 64.5 | 72.0 | 40.0 |
| 405 | 71.4 | 88.0 | 99.8 |
| 486 | 77.0 | 73.8 | 82.6 |
| 589 | 82.4 | 91.5 | 96.1 |
| 656 | 85.0 | 99.2 | 85.7 |
| 1064 | 93.3 | 79.7 | 90.4 |
| 1550 | 96.6 | 77.3 | 91.4 |
| 2500 | 98.7 | 85.4 | 80.4 |

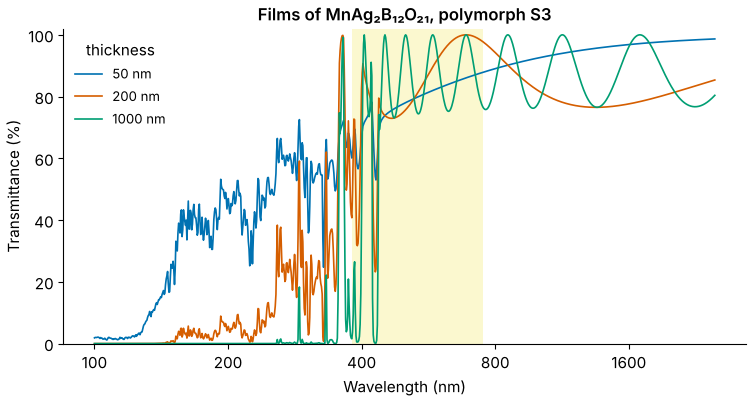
The transmittance of free-standing films of fine grains, with their interference fringes, moved up by 1.25 eV to HSE06's gap. Yellow marks the visible range.

#### Refractive index

Under the gap the principal indices are the roots of the tensor's eigenvalues, and the birefringence is the greatest less the least. The lattice's part, which lowers the index in the infrared, is left out.

| Wavelength (nm) | Least | Middle | Greatest | Mean | Birefringence |
| --- | --- | --- | --- | --- | --- |
| 486 | 1.713 | 1.775 | 1.815 | 1.768 | 0.102 |
| 589 | 1.691 | 1.739 | 1.769 | 1.733 | 0.078 |
| 656 | 1.684 | 1.728 | 1.758 | 1.723 | 0.074 |
| 1064 | 1.667 | 1.702 | 1.735 | 1.701 | 0.068 |
| 1550 | 1.662 | 1.695 | 1.728 | 1.695 | 0.066 |
| 2500 | 1.660 | 1.691 | 1.725 | 1.692 | 0.065 |
| 5000 | 1.659 | 1.690 | 1.724 | 1.691 | 0.065 |

The Abbe number is (n₅₈₉ − 1)/(n₄₈₆ − n₆₅₆) = 0.7332/0.04470 = 16. Infrared phonons and excitons, which are missing, would both lower it.

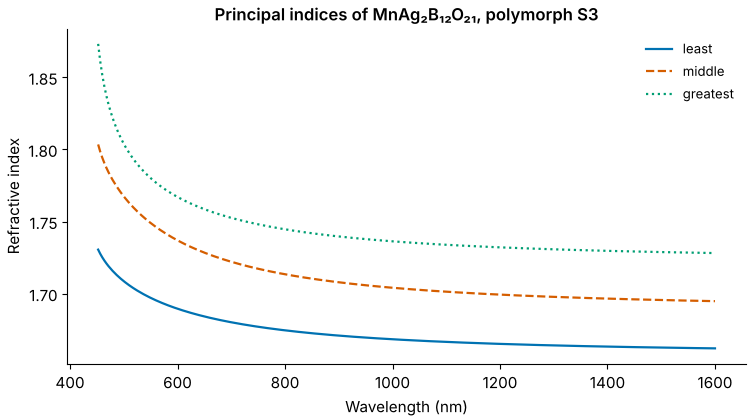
The three principal refractive indices where the crystal doesn't absorb by direct transitions, moved up by 1.25 eV to HSE06's gap. The lattice's part is left out.

Up to 2.13 eV the mean permittivity fits Sellmeier's form n² = 2.3628 + 0.4951 λ²/(λ² − 0.07937), with λ in µm, and misses by 1.5e-04 as a root mean square. From it come the group index, n − λ dn/dλ, and the dispersion of the group velocity, λ³/(2πc²) d²n/dλ². The lattice's part, which turns the dispersion negative in the infrared, is left out.

| Wavelength (nm) | Index | Group index | Dispersion (fs²/mm) |
| --- | --- | --- | --- |
| 589 | 1.733 | 1.843 | 473 |
| 656 | 1.723 | 1.803 | 357 |
| 1064 | 1.702 | 1.725 | 146 |
| 1550 | 1.696 | 1.706 | 89 |
| 2500 | 1.692 | 1.696 | 51 |

#### As a solar absorber

A film of thickness d with a mirror behind it absorbs the share 1 − exp(−2αd) of each energy in the standard spectrum AM1.5G (ASTM G173, 1000 W/m²), which gives its short-circuit current J. Its dark current is taken as the emission of a perfect absorber with its gap of 2.8409 eV, without spin–orbit coupling, at 300 K: J₀ = 2πq (kT)³ (x² + 2x + 2) exp(−x)/(h³c²) = 6.34e-42 mA/cm², with q the electron's charge and x the gap over kT. So a weak edge lowers the current, and isn't allowed to raise the open-circuit voltage, V = kT ln(J/J₀ + 1)/q. The efficiency is the greatest power on the diode's curve, J × V × the fill factor, over the sunlight's. All the sunlight above the gap would give 2.8 mA/cm² and 6.5%, which is Shockley and Queisser's limit. Defects, reflection and transport are left out.

| Thickness (nm) | J (mA/cm²) | Share of the light above the gap (%) | V (V) | Fill factor | Efficiency (%) |
| --- | --- | --- | --- | --- | --- |
| 50 | 0.55 | 20 | 2.437 | 0.942 | 1.3 |
| 100 | 0.89 | 32 | 2.449 | 0.942 | 2.1 |
| 200 | 1.27 | 45 | 2.459 | 0.942 | 2.9 |
| 500 | 1.64 | 58 | 2.465 | 0.942 | 3.8 |
| 1000 | 1.78 | 64 | 2.467 | 0.942 | 4.1 |
| 2000 | 1.86 | 66 | 2.468 | 0.942 | 4.3 |
| 5000 | 1.92 | 69 | 2.469 | 0.942 | 4.5 |

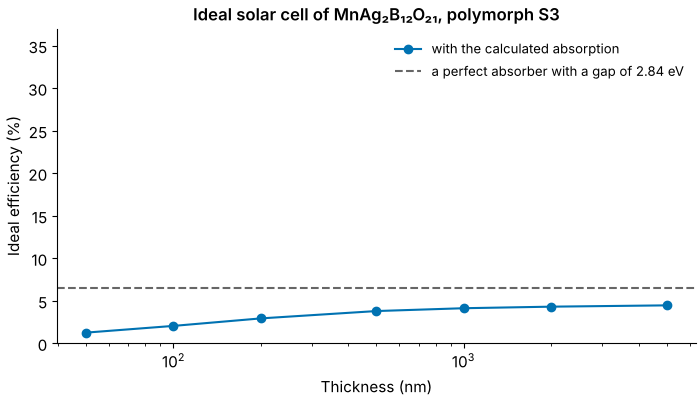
An ideal solar cell's efficiency against the film's thickness, with two passes of the light and a perfect absorber's dark current.

#### Error bars

Each value was found again from the coarser mesh's spectrum, and with the gap raised by its own error bar. Its error bar is the root of the sum of the two changes' squares. That covers the sampling of the Brillouin zone alone. The last column has each value with r²SCAN+rVV10+U's own gap, and so shows how much it hangs on the functional. Neither covers excitons, local fields or the lattice's motion.

|  | Finer mesh | Coarser mesh | Gap raised by its error bar | ± | With no shift |
| --- | --- | --- | --- | --- | --- |
| Mean electronic permittivity after the shift | 2.858 | 2.858 | 2.849 | 0.009 | 3.145 |
| Least principal permittivity | 2.750 | 2.749 | 2.742 | 0.008 | 2.995 |
| Greatest principal permittivity | 2.970 | 2.970 | 2.961 | 0.009 | 3.280 |
| Mean index at 589 nm | 1.7332 | 1.7332 | 1.7292 | 0.0040 | – |
| Birefringence at 589 nm without local fields | 0.0784 | 0.0793 | 0.0771 | 0.0016 | – |
| Abbe number | 16.4 | 16.4 | 17.5 | 1.1 | – |
| Energy at which absorption first reaches 1 per µm (eV) | 2.846 | 2.849 | 2.893 | 0.047 | 1.601 |
| Absorption 0.5 eV above the least direct gap (1/µm) | 2.87 | 3.21 | 2.96 | 0.35 | 1.78 |
| Absorption 1 eV above the least direct gap (1/µm) | 7.32 | 7.69 | 7.36 | 0.37 | 4.82 |
| Ideal solar efficiency of a 500 nm film (%) | 3.80 | 3.67 | 3.42 | 0.40 | 19.47 |
| Ideal solar efficiency of a 2 µm film (%) | 4.32 | 4.26 | 3.86 | 0.46 | 22.70 |
| Solar limit of a perfect absorber with the same gap (%) | 6.54 | 6.54 | 5.98 | 0.56 | 30.77 |
| Reflectance at 589 nm (%) | 7.20 | 7.20 | 7.14 | 0.06 | 8.57 |

The error bar of HSE06's gaps is the 0.0467 eV between its two meshes, and covers the mesh alone.

#### Limits

The run with spin–orbit coupling gave no result, because the electrons didn't settle.

The shift rests on HSE06. Another hybrid can give another gap, which the error bars don't cover.

Local fields differ between the axes, so they can change the birefringence by far more than its error bar here. A self-consistent response to a field includes them, and this spectrum doesn't.

Transitions within an open shell (d–d or f–f), which are weak but can set a crystal's colour, aren't described by independent electrons. Nor are the multiplets and the pull of a hole left in such a shell, so an edge that starts on one is rough.





Further known sources of error: the limited number of empty bands.

## Carrier masses of MnAg2B12O21 (S3)

The bands are VASP's, in r²SCAN, with a Hubbard U where the polymorph has one.

The values are those of state S3, which stands for the polymorph.

### The bands

The cell, in Å, is the one relaxed in r²SCAN+rVV10, with 36 atoms. Tensors below are in its Cartesian frame, directions in square brackets are the nearest short multiples of its vectors, within 8°, and k-points are fractions of its reciprocal vectors.

```
    7.1366    -0.0846    -0.0294
    3.0627     6.8440     0.0185
    2.4972     0.4870     7.5707
```

The density was found in r²SCAN+U without spin–orbit coupling, in VASP, with plane waves to 500 eV on a 4×4×4 mesh. rVV10, which serves the forces, is left out. U − J is 1.6 eV on Mn d, as fixed by matching HSE06's moment in this compound. The moments were started parallel, which needn't be the lowest order, and the cell ended with 3.0 μB. That state is kept at every temperature. That parts the two spins' edges by 29 meV for holes and 813 meV for electrons. Once heat disorders the moments both spins would count alike, which can double a band's effective density of states and add up to (k/e) ln 2 to the size of its Seebeck coefficient.

VASP printed these iterations, with the energy, its change and the residuals:

```
       N       E                     dE             d eps       ncg     rms          rms(c)
DAV:   1     0.332118327727E+04    0.33212E+04   -0.10874E+05 25074   0.164E+03
DAV:   2     0.279529782454E+02   -0.32932E+04   -0.30687E+04 29418   0.851E+02
DAV:   3    -0.435389649781E+03   -0.46334E+03   -0.44432E+03 37000   0.322E+02
DAV:   4    -0.466932203758E+03   -0.31543E+02   -0.30673E+02 39304   0.985E+01
DAV:   5    -0.468500951305E+03   -0.15687E+01   -0.15211E+01 31568   0.173E+01
DAV:   6    -0.468702233070E+03   -0.20128E+00   -0.19881E+00 38984   0.865E+00    0.401E+01
DAV:   7    -0.358162744619E+03    0.11054E+03   -0.78067E+01 36152   0.742E+01    0.258E+01
DAV:   8    -0.353409389738E+03    0.47534E+01   -0.29306E+01 38576   0.487E+01    0.166E+01
DAV:   9    -0.349706029548E+03    0.37034E+01   -0.12158E+01 38784   0.381E+01    0.949E+00
DAV:  10    -0.349622881789E+03    0.83148E-01   -0.17163E+00 38356   0.133E+01    0.650E+00
DAV:  11    -0.349750802670E+03   -0.12792E+00   -0.15966E+00 36816   0.111E+01    0.242E+00
DAV:  12    -0.349792380378E+03   -0.41578E-01   -0.28536E-01 36922   0.493E+00    0.117E+00
DAV:  13    -0.349797629443E+03   -0.52491E-02   -0.10197E-01 38794   0.497E+00    0.494E-01
DAV:  14    -0.349799912783E+03   -0.22833E-02   -0.13833E-02 35782   0.120E+00    0.290E-01
DAV:  15    -0.349800632495E+03   -0.71971E-03   -0.53870E-03 38354   0.103E+00    0.131E-01
DAV:  16    -0.349801331789E+03   -0.69929E-03   -0.11444E-03 31996   0.283E-01    0.659E-02
DAV:  17    -0.349801400043E+03   -0.68254E-04   -0.23913E-04 22810   0.146E-01    0.270E-02
DAV:  18    -0.349801417009E+03   -0.16965E-04   -0.82376E-05 16760   0.123E-01    0.162E-02
DAV:  19    -0.349801415542E+03    0.14667E-05   -0.60255E-05 15314   0.844E-02
   1 F= -.34980142E+03 E0= -.34980142E+03  d E =-.179477E-21  mag=     3.0001
```

Transport needs the bands' slopes within a few kT of each edge, which a uniform mesh smooths over where a valley is narrow. So the levels were found on an 8×6×6 mesh. No band bends sharply enough near an edge to need a finer spacing there. The mesh has 148 distinct k-points. 21 valence and 5 conduction levels come within 1.2 eV of the edges, and BoltzTraP2 fitted each by a Fourier series that reaches 93 Å in real space. The density, the levels and the fit took 4782 s on 16 CPUs (AMD EPYC).

These are the levels in eV that VASP returned at those k-points, beginning with the nearest to either edge. V1 is the highest valence level and C1 the lowest conduction level.

| k | V3 | V2 | V1 | C1 | C2 | C3 |
| --- | --- | --- | --- | --- | --- | --- |
| (0.5, 0.5, 0.5) | 1.8656 | 2.0704 | 2.0989 | 3.6752 | 4.2913 | 4.4973 |
| (0.5, 0.5, 0.333) | 1.8505 | 2.0671 | 2.0922 | 3.6771 | 4.3022 | 4.4988 |
| (0.375, 0.333, 0.5) | 1.8562 | 2.0696 | 2.0967 | 3.6819 | 4.3037 | 4.4954 |
| (0, 0, 0) | 1.7913 | 2.0511 | 2.0652 | 3.6776 | 4.3609 | 4.5023 |
| (0.25, 0.333, −0.333) | 1.8316 | 2.0627 | 2.0804 | 3.6795 | 4.3525 | 4.4957 |
| (0.5, 0.333, 0.5) | 1.8443 | 2.0653 | 2.0943 | 3.6932 | 4.3375 | 4.4952 |
| (0.375, 0.333, −0.333) | 1.8399 | 2.0679 | 2.0899 | 3.6804 | 4.3182 | 4.4966 |
| (0.125, 0.167, 0) | 1.7853 | 2.0542 | 2.0698 | 3.6805 | 4.3603 | 4.5019 |
| (0.125, 0.167, −0.167) | 1.7956 | 2.0586 | 2.0738 | 3.6808 | 4.3633 | 4.4978 |
| (0.5, 0.5, 0.167) | 1.8224 | 2.0618 | 2.0804 | 3.6810 | 4.3235 | 4.5007 |
| (0.25, 0.333, −0.167) | 1.8001 | 2.0598 | 2.0748 | 3.6812 | 4.3634 | 4.4986 |
| (0.375, 0.333, 0.333) | 1.8419 | 2.0660 | 2.0926 | 3.6846 | 4.3082 | 4.4977 |
| (0.375, 0.5, 0.5) | 1.8559 | 2.0643 | 2.0898 | 3.6815 | 4.3297 | 4.4970 |
| (0.375, 0.333, −0.167) | 1.8116 | 2.0637 | 2.0801 | 3.6817 | 4.3368 | 4.4988 |
| (0.375, 0.5, −0.333) | 1.8409 | 2.0610 | 2.0806 | 3.6821 | 4.3459 | 4.4977 |
| (0, 0, 0.167) | 1.7988 | 2.0541 | 2.0694 | 3.6822 | 4.3596 | 4.4985 |
| (0.25, 0.333, 0.5) | 1.8500 | 2.0638 | 2.0857 | 3.6825 | 4.3386 | 4.4951 |
| (0.5, 0.5, 0) | 1.8092 | 2.0599 | 2.0755 | 3.6831 | 4.3340 | 4.5012 |
| (0.5, 0.333, −0.333) | 1.8313 | 2.0643 | 2.0904 | 3.6931 | 4.3463 | 4.4975 |
| (0.375, 0.167, 0.5) | 1.8240 | 2.0620 | 2.0895 | 3.7093 | 4.3683 | 4.4917 |
| (0.375, 0.5, 0.333) | 1.8409 | 2.0627 | 2.0894 | 3.6852 | 4.3315 | 4.4994 |
| (0.25, 0.167, 0.5) | 1.8411 | 2.0655 | 2.0891 | 3.6957 | 4.3350 | 4.4913 |
| (0.375, 0.333, 0) | 1.7972 | 2.0607 | 2.0764 | 3.6850 | 4.3409 | 4.5006 |
| (0.125, 0.167, 0.167) | 1.7973 | 2.0543 | 2.0721 | 3.6853 | 4.3527 | 4.5003 |
| (0.25, 0.333, 0) | 1.7861 | 2.0573 | 2.0738 | 3.6860 | 4.3604 | 4.5016 |
| (0.125, 0.167, −0.333) | 1.8246 | 2.0631 | 2.0816 | 3.6863 | 4.3581 | 4.4923 |
| (0.375, 0.333, 0.167) | 1.8112 | 2.0613 | 2.0820 | 3.6863 | 4.3268 | 4.5006 |
| (0.25, 0.333, 0.333) | 1.8344 | 2.0612 | 2.0850 | 3.6864 | 4.3358 | 4.4983 |
| (0.375, 0.5, −0.167) | 1.8128 | 2.0579 | 2.0729 | 3.6868 | 4.3634 | 4.4996 |
| (0.25, 0.167, 0) | 1.7842 | 2.0593 | 2.0754 | 3.6869 | 4.3595 | 4.4999 |
| (0.125, 0, 0) | 1.7850 | 2.0527 | 2.0681 | 3.6871 | 4.3841 | 4.5009 |
| (0.25, 0.167, −0.333) | 1.8244 | 2.0670 | 2.0867 | 3.6928 | 4.3481 | 4.4921 |
| (0.25, 0.167, −0.167) | 1.7969 | 2.0641 | 2.0797 | 3.6882 | 4.3604 | 4.4961 |
| (0.25, 0.333, 0.167) | 1.8018 | 2.0574 | 2.0787 | 3.6882 | 4.3466 | 4.5017 |
| (0.125, 0, 0.167) | 1.7913 | 2.0501 | 2.0681 | 3.6884 | 4.3760 | 4.4995 |
| (0, 0, 0.5) | 1.8408 | 2.0639 | 2.0854 | 3.6969 | 4.3549 | 4.4881 |
| (0.375, 0.167, −0.333) | 1.8120 | 2.0635 | 2.0852 | 3.7079 | 4.3818 | 4.4933 |
| (0.375, 0.167, 0.333) | 1.8106 | 2.0584 | 2.0850 | 3.7079 | 4.3741 | 4.4946 |
| (0.5, 0.333, 0.333) | 1.8320 | 2.0611 | 2.0850 | 3.6954 | 4.3503 | 4.4967 |
| (0, 0.167, −0.167) | 1.7863 | 2.0490 | 2.0642 | 3.6892 | 4.4061 | 4.5001 |
| (0.125, 0.167, 0.5) | 1.8428 | 2.0638 | 2.0848 | 3.6917 | 4.3502 | 4.4905 |
| (0.25, 0.167, 0.167) | 1.7962 | 2.0573 | 2.0782 | 3.6893 | 4.3466 | 4.4997 |
| (0.25, 0.167, 0.333) | 1.8266 | 2.0604 | 2.0847 | 3.6936 | 4.3343 | 4.4950 |
| (0.375, 0.5, 0.167) | 1.8132 | 2.0586 | 2.0800 | 3.6901 | 4.3494 | 4.5019 |
| (0, 0.167, 0) | 1.7809 | 2.0489 | 2.0635 | 3.6909 | 4.4073 | 4.5031 |
| (0.125, 0.167, 0.333) | 1.8276 | 2.0591 | 2.0793 | 3.6909 | 4.3476 | 4.4943 |
| (0.375, 0.5, 0) | 1.7999 | 2.0571 | 2.0727 | 3.6911 | 4.3652 | 4.5015 |
| (0.5, 0.167, 0.5) | 1.8070 | 2.0554 | 2.0827 | 3.7208 | 4.4294 | 4.4912 |
| (0, 0, 0.333) | 1.8250 | 2.0605 | 2.0795 | 3.6918 | 4.3567 | 4.4914 |
| (0.125, 0.333, −0.333) | 1.8098 | 2.0508 | 2.0656 | 3.6920 | 4.4268 | 4.4958 |
| (0.375, −0.333, 0.333) | 1.8156 | 2.0559 | 2.0817 | 3.7059 | 4.4186 | 4.4977 |
| (0.125, 0, −0.333) | 1.8164 | 2.0623 | 2.0815 | 3.7028 | 4.3805 | 4.4894 |
| (0.5, 0.167, −0.333) | 1.7986 | 2.0576 | 2.0812 | 3.7189 | 4.4381 | 4.4944 |
| (0.125, 0, 0.5) | 1.8313 | 2.0595 | 2.0809 | 3.7045 | 4.3722 | 4.4880 |
| (0.125, 0.333, −0.167) | 1.7820 | 2.0514 | 2.0647 | 3.6940 | 4.4298 | 4.5003 |
| (0.125, 0, −0.167) | 1.7924 | 2.0590 | 2.0743 | 3.6941 | 4.3866 | 4.4955 |
| (0.5, 0.333, −0.167) | 1.8094 | 2.0609 | 2.0794 | 3.6955 | 4.3676 | 4.5001 |
| (0, 0.167, −0.333) | 1.8091 | 2.0515 | 2.0689 | 3.6949 | 4.4042 | 4.4932 |
| (0.25, 0.5, 0.5) | 1.8328 | 2.0506 | 2.0696 | 3.6951 | 4.4200 | 4.4963 |
| (0.125, 0.333, 0.5) | 1.8275 | 2.0517 | 2.0696 | 3.6956 | 4.4194 | 4.4943 |
| (0.375, 0.167, −0.167) | 1.7908 | 2.0630 | 2.0780 | 3.7053 | 4.4006 | 4.4965 |
| (0.25, 0.5, −0.333) | 1.8182 | 2.0491 | 2.0626 | 3.6964 | 4.4346 | 4.4964 |
| (0.375, −0.333, 0.5) | 1.8266 | 2.0534 | 2.0773 | 3.7061 | 4.4181 | 4.4940 |
| (0.125, 0, 0.333) | 1.8160 | 2.0533 | 2.0735 | 3.6971 | 4.3702 | 4.4928 |
| (0.375, 0.167, 0.167) | 1.7856 | 2.0566 | 2.0762 | 3.7058 | 4.3931 | 4.4987 |
| (0.5, 0.333, 0) | 1.7979 | 2.0583 | 2.0723 | 3.6980 | 4.3797 | 4.5005 |
| (0.5, 0.333, 0.167) | 1.8076 | 2.0575 | 2.0741 | 3.6980 | 4.3713 | 4.4995 |
| (0, 0.167, 0.167) | 1.7868 | 2.0525 | 2.0682 | 3.6981 | 4.4071 | 4.4988 |
| (0.25, 0.5, 0.333) | 1.8189 | 2.0528 | 2.0759 | 3.6991 | 4.4148 | 4.4999 |
| (0.25, 0, −0.333) | 1.8012 | 2.0581 | 2.0756 | 3.7197 | 4.4283 | 4.4889 |
| (0.5, 0, 0.5) | 1.7899 | 2.0499 | 2.0752 | 3.7316 | 4.4747 | 4.4893 |
| (0.125, 0.333, 0) | 1.7722 | 2.0506 | 2.0658 | 3.6989 | 4.4252 | 4.5037 |
| (0.375, −0.333, 0.167) | 1.7979 | 2.0556 | 2.0750 | 3.7096 | 4.4363 | 4.5012 |
| (0, 0.167, 0.5) | 1.8264 | 2.0551 | 2.0748 | 3.7026 | 4.4034 | 4.4892 |
| (0, 0.167, 0.333) | 1.8113 | 2.0559 | 2.0746 | 3.7039 | 4.4050 | 4.4918 |
| (0.25, 0, 0.5) | 1.8118 | 2.0526 | 2.0746 | 3.7188 | 4.4147 | 4.4882 |
| (0.375, 0, 0.333) | 1.7830 | 2.0498 | 2.0742 | 3.7240 | 4.4617 | 4.4930 |
| (0.25, 0, −0.167) | 1.7820 | 2.0606 | 2.0741 | 3.7135 | 4.4410 | 4.4938 |
| (0.375, 0, 0.5) | 1.7958 | 2.0500 | 2.0740 | 3.7286 | 4.4572 | 4.4889 |
| (0.5, 0.167, −0.167) | 1.7846 | 2.0594 | 2.0739 | 3.7182 | 4.4595 | 4.4981 |
| (0.125, 0.333, 0.333) | 1.8109 | 2.0525 | 2.0723 | 3.7002 | 4.4151 | 4.4977 |
| (0.375, −0.167, 0.333) | 1.7887 | 2.0507 | 2.0738 | 3.7220 | 4.4825 | 4.4944 |
| (0.5, 0.167, 0.333) | 1.7972 | 2.0521 | 2.0738 | 3.7220 | 4.4423 | 4.4934 |
| (0.375, 0.167, 0) | 1.7787 | 2.0599 | 2.0736 | 3.7046 | 4.4061 | 4.4990 |
| (0.25, 0, 0.333) | 1.7965 | 2.0493 | 2.0731 | 3.7115 | 4.4138 | 4.4930 |
| (0.25, 0.5, 0.167) | 1.7943 | 2.0523 | 2.0729 | 3.7048 | 4.4243 | 4.5031 |
| (0.125, 0.333, 0.167) | 1.7832 | 2.0511 | 2.0695 | 3.7017 | 4.4180 | 4.5026 |
| (0.25, 0.5, −0.167) | 1.7913 | 2.0513 | 2.0627 | 3.7023 | 4.4441 | 4.4993 |
| (0.5, 0, 0.333) | 1.7821 | 2.0510 | 2.0713 | 3.7306 | 4.4856 | 4.4922 |
| (0.25, 0, 0) | 1.7742 | 2.0563 | 2.0712 | 3.7067 | 4.4401 | 4.4988 |
| (0.25, 0, 0.167) | 1.7763 | 2.0504 | 2.0711 | 3.7055 | 4.4265 | 4.4989 |
| (0.375, −0.167, 0.167) | 1.7782 | 2.0549 | 2.0707 | 3.7216 | 4.4992 | 4.5011 |
| (0.375, 0, 0.167) | 1.7681 | 2.0533 | 2.0703 | 3.7209 | 4.4809 | 4.4979 |
| (0.375, 0, −0.333) | 1.7896 | 2.0534 | 2.0701 | 3.7297 | 4.4718 | 4.4905 |
| (0.125, −0.167, 0.167) | 1.7794 | 2.0450 | 2.0616 | 3.7041 | 4.4631 | 4.5007 |
| (0.375, 0, 0) | 1.7679 | 2.0593 | 2.0690 | 3.7222 | 4.4953 | 4.4981 |
| (0.375, 0, −0.167) | 1.7751 | 2.0591 | 2.0689 | 3.7264 | 4.4907 | 4.4946 |
| (0.375, −0.167, 0.5) | 1.7979 | 2.0466 | 2.0685 | 3.7264 | 4.4808 | 4.4898 |
| (0.5, 0.167, 0) | 1.7767 | 2.0587 | 2.0682 | 3.7197 | 4.4719 | 4.4990 |
| (0, 0.333, −0.333) | 1.7912 | 2.0414 | 2.0534 | 3.7063 | 4.4962 | 4.4965 |
| (0.25, −0.333, 0.167) | 1.7861 | 2.0507 | 2.0675 | 3.7164 | 4.5002 | 4.5022 |
| (0.25, 0.5, 0) | 1.7809 | 2.0524 | 2.0668 | 3.7067 | 4.4390 | 4.5025 |
| (0.125, −0.167, −0.167) | 1.7776 | 2.0540 | 2.0670 | 3.7164 | 4.4768 | 4.4953 |
| (0.375, −0.333, 0) | 1.7888 | 2.0549 | 2.0670 | 3.7136 | 4.4532 | 4.5008 |
| (0.5, 0, 0.167) | 1.7697 | 2.0562 | 2.0670 | 3.7285 | 4.4966 | 4.5071 |
| (0.5, 0, 0) | 1.7662 | 2.0604 | 2.0667 | 3.7276 | 4.4982 | 4.5178 |
| (0.5, 0.167, 0.167) | 1.7807 | 2.0538 | 2.0665 | 3.7215 | 4.4635 | 4.4974 |
| (0.125, 0.5, 0.5) | 1.8099 | 2.0385 | 2.0510 | 3.7076 | 4.4955 | 4.5070 |
| (0.25, −0.167, 0.167) | 1.7759 | 2.0490 | 2.0664 | 3.7162 | 4.5000 | 4.5022 |
| (0.125, −0.167, −0.333) | 1.7959 | 2.0510 | 2.0663 | 3.7210 | 4.4716 | 4.4886 |
| (0.25, −0.333, 0.333) | 1.8006 | 2.0466 | 2.0662 | 3.7130 | 4.4901 | 4.4973 |
| (0, 0.333, −0.167) | 1.7735 | 2.0461 | 2.0574 | 3.7079 | 4.4955 | 4.5025 |
| (0.125, −0.167, 0) | 1.7756 | 2.0499 | 2.0638 | 3.7080 | 4.4724 | 4.5015 |
| (0.375, −0.167, 0) | 1.7744 | 2.0580 | 2.0660 | 3.7257 | 4.4990 | 4.5177 |
| (0.25, −0.167, 0) | 1.7724 | 2.0549 | 2.0659 | 3.7214 | 4.4995 | 4.5178 |
| (0.375, −0.333, −0.333) | 1.8169 | 2.0498 | 2.0659 | 3.7097 | 4.4352 | 4.4947 |
| (0.125, −0.167, 0.333) | 1.7926 | 2.0425 | 2.0598 | 3.7088 | 4.4586 | 4.4936 |
| (0.125, 0.5, −0.333) | 1.7957 | 2.0411 | 2.0502 | 3.7098 | 4.4964 | 4.5148 |
| (0, 0.333, 0.5) | 1.8068 | 2.0401 | 2.0538 | 3.7100 | 4.4925 | 4.4971 |
| (0.25, −0.167, 0.333) | 1.7858 | 2.0437 | 2.0637 | 3.7184 | 4.4904 | 4.4939 |
| (0.125, 0.5, 0.333) | 1.7958 | 2.0446 | 2.0601 | 3.7107 | 4.4996 | 4.5008 |
| (0.25, −0.333, 0) | 1.7761 | 2.0530 | 2.0632 | 3.7221 | 4.5015 | 4.5161 |
| (0.125, 0.5, 0.167) | 1.7771 | 2.0486 | 2.0631 | 3.7157 | 4.5023 | 4.5041 |
| (0.25, −0.167, −0.167) | 1.7767 | 2.0548 | 2.0631 | 3.7284 | 4.4936 | 4.5212 |
| (0, 0.333, 0.167) | 1.7705 | 2.0494 | 2.0623 | 3.7165 | 4.4975 | 4.5013 |
| (0.375, −0.333, −0.167) | 1.7972 | 2.0516 | 2.0623 | 3.7135 | 4.4526 | 4.4979 |
| (0, 0.5, 0.5) | 1.8009 | 2.0339 | 2.0434 | 3.7125 | 4.4952 | 4.5422 |
| (0.125, −0.167, 0.5) | 1.8076 | 2.0443 | 2.0613 | 3.7173 | 4.4627 | 4.4877 |
| (0, 0.333, 0) | 1.7674 | 2.0481 | 2.0598 | 3.7128 | 4.4961 | 4.5047 |
| (0.125, 0.5, 0) | 1.7664 | 2.0497 | 2.0605 | 3.7183 | 4.5046 | 4.5101 |
| (0.375, −0.167, −0.167) | 1.7798 | 2.0534 | 2.0605 | 3.7299 | 4.4951 | 4.5158 |
| (0, 0.333, 0.333) | 1.7913 | 2.0461 | 2.0604 | 3.7153 | 4.4950 | 4.4978 |
| (0.125, −0.333, 0.333) | 1.7892 | 2.0404 | 2.0534 | 3.7137 | 4.4969 | 4.5215 |
| (0.125, −0.333, 0) | 1.7689 | 2.0503 | 2.0600 | 3.7214 | 4.5033 | 4.5331 |
| (0.375, −0.167, −0.333) | 1.7930 | 2.0463 | 2.0599 | 3.7302 | 4.4909 | 4.4976 |
| (0.125, −0.333, 0.167) | 1.7776 | 2.0466 | 2.0592 | 3.7157 | 4.5030 | 4.5238 |
| (0.25, −0.333, 0.5) | 1.8105 | 2.0407 | 2.0561 | 3.7149 | 4.4920 | 4.4960 |
| (0, 0.5, 0.333) | 1.7857 | 2.0404 | 2.0498 | 3.7151 | 4.4981 | 4.5413 |
| (0.125, 0.5, −0.167) | 1.7723 | 2.0482 | 2.0565 | 3.7154 | 4.5009 | 4.5163 |
| (0.125, −0.333, −0.167) | 1.7702 | 2.0503 | 2.0582 | 3.7251 | 4.4980 | 4.5397 |
| (0, 0.5, 0) | 1.7616 | 2.0490 | 2.0575 | 3.7221 | 4.5057 | 4.5385 |
| (0.25, −0.167, 0.5) | 1.7981 | 2.0409 | 2.0575 | 3.7257 | 4.4880 | 4.4942 |
| (0.25, −0.167, −0.333) | 1.7919 | 2.0463 | 2.0575 | 3.7305 | 4.4882 | 4.5094 |
| (0.125, −0.333, 0.5) | 1.8012 | 2.0353 | 2.0465 | 3.7170 | 4.4911 | 4.5280 |
| (0.25, −0.333, −0.167) | 1.7820 | 2.0500 | 2.0568 | 3.7240 | 4.4966 | 4.5217 |
| (0, 0.5, 0.167) | 1.7672 | 2.0478 | 2.0566 | 3.7200 | 4.5034 | 4.5395 |
| (0.25, −0.333, −0.333) | 1.8012 | 2.0418 | 2.0511 | 3.7202 | 4.4920 | 4.5117 |
| (0.125, −0.333, −0.333) | 1.7893 | 2.0418 | 2.0509 | 3.7228 | 4.4918 | 4.5370 |

BoltzTraP2 returned 2.0989 eV for the valence band's top and 3.6752 eV for the conduction band's bottom. Their difference is a gap of 1.576 eV, against 1.677 eV in the run that relaxed the cell, which had rVV10 and other settings, and no Hubbard term. The gap is left as it is, with no hybrid's correction.

A series can swing between its points, so 32 further k-points beside the edges were calculated and kept out of the fit:

| k | V1 calculated | V1 fitted | C1 calculated | C1 fitted |
| --- | --- | --- | --- | --- |
| (−0.005, 0.005, −0.012) | 2.0653 | 2.0652 | 3.6776 | 3.6777 |
| (0.014, −0.026, −0.009) | 2.0653 | 2.0652 | 3.6786 | 3.6786 |
| (−0.035, −0.016, 0.032) | 2.0660 | 2.0660 | 3.6782 | 3.6783 |
| (0.028, −0.068, 0.059) | 2.0646 | 2.0646 | 3.6819 | 3.6820 |
| (0.12, 0.171, −0.012) | 2.0694 | 2.0695 | 3.6807 | 3.6807 |
| (0.139, 0.14, −0.009) | 2.0708 | 2.0708 | 3.6799 | 3.6799 |
| (0.09, 0.15, 0.032) | 2.0677 | 2.0678 | 3.6814 | 3.6815 |
| (0.153, 0.099, 0.059) | 2.0709 | 2.0708 | 3.6823 | 3.6823 |
| (0.245, 0.338, −0.345) | 2.0799 | 2.0798 | 3.6801 | 3.6800 |
| (0.264, 0.307, −0.342) | 2.0841 | 2.0841 | 3.6792 | 3.6792 |
| (0.215, 0.317, −0.302) | 2.0770 | 2.0770 | 3.6812 | 3.6812 |
| (0.278, 0.265, −0.274) | 2.0840 | 2.0841 | 3.6811 | 3.6812 |
| (0.37, 0.338, 0.322) | 2.0919 | 2.0919 | 3.6841 | 3.6842 |
| (0.389, 0.307, 0.325) | 2.0915 | 2.0914 | 3.6885 | 3.6885 |
| (0.34, 0.317, 0.365) | 2.0931 | 2.0930 | 3.6842 | 3.6842 |
| (0.403, 0.265, 0.392) | 2.0930 | 2.0929 | 3.6957 | 3.6956 |
| (0.37, 0.338, 0.488) | 2.0965 | 2.0965 | 3.6813 | 3.6813 |
| (0.389, 0.307, 0.491) | 2.0969 | 2.0969 | 3.6865 | 3.6864 |
| (0.34, 0.317, −0.468) | 2.0942 | 2.0943 | 3.6814 | 3.6815 |
| (0.403, 0.265, −0.441) | 2.0946 | 2.0946 | 3.6943 | 3.6942 |
| (0.495, 0.338, 0.488) | 2.0948 | 2.0947 | 3.6918 | 3.6919 |
| (−0.486, 0.307, 0.491) | 2.0912 | 2.0911 | 3.6995 | 3.6995 |
| (0.465, 0.317, −0.468) | 2.0959 | 2.0959 | 3.6919 | 3.6919 |
| (−0.472, 0.265, −0.441) | 2.0882 | 2.0881 | 3.7077 | 3.7077 |
| (0.495, −0.495, 0.322) | 2.0916 | 2.0916 | 3.6774 | 3.6775 |
| (−0.486, 0.474, 0.325) | 2.0902 | 2.0902 | 3.6782 | 3.6782 |
| (0.465, 0.484, 0.365) | 2.0949 | 2.0949 | 3.6772 | 3.6773 |
| (−0.472, 0.432, 0.392) | 2.0919 | 2.0918 | 3.6817 | 3.6817 |
| (0.495, −0.495, 0.488) | 2.0989 | 2.0988 | 3.6753 | 3.6753 |
| (−0.486, 0.474, 0.491) | 2.0984 | 2.0983 | 3.6762 | 3.6762 |
| (0.465, 0.484, −0.468) | 2.0979 | 2.0979 | 3.6753 | 3.6754 |
| (−0.472, 0.432, −0.441) | 2.0965 | 2.0966 | 3.6810 | 3.6810 |

Over all the bands, weighted by how near each level is to its edge, the root mean square miss is 0.1 meV. The series doesn't overshoot the calculated edges.

### Valleys and band edges

A valley is a minimum of a band's distance from the gap. Minima with a barrier of under 15 meV between them count as one valley, which is placed at a point of symmetry if it holds one, and its depth is that of its lowest point. These lie within 0.3 eV of their edge. Copies are those that symmetry makes, less any that are joined in that way, and more copies or bands hold more carriers at the same energy. Each band here holds one electron to a cell, since the two spins are counted apart.

| Carriers | k | Depth (eV) | Copies | Bands |
| --- | --- | --- | --- | --- |
| holes | (0.5, 0.5, 0.5) | 0.000 | 1 | 1 |
| holes | (0.5, 0.5, 0.5) | 0.029 | 1 | 1 |
| holes | (0.5, 0.5, 0.5) | 0.233 | 1 | 1 |
| electrons | (0.5, 0.5, 0.5) | 0.000 | 1 | 1 |

The highest valence band is 0.06 eV wide among the calculated points, and the lowest conduction band 0.06 eV.

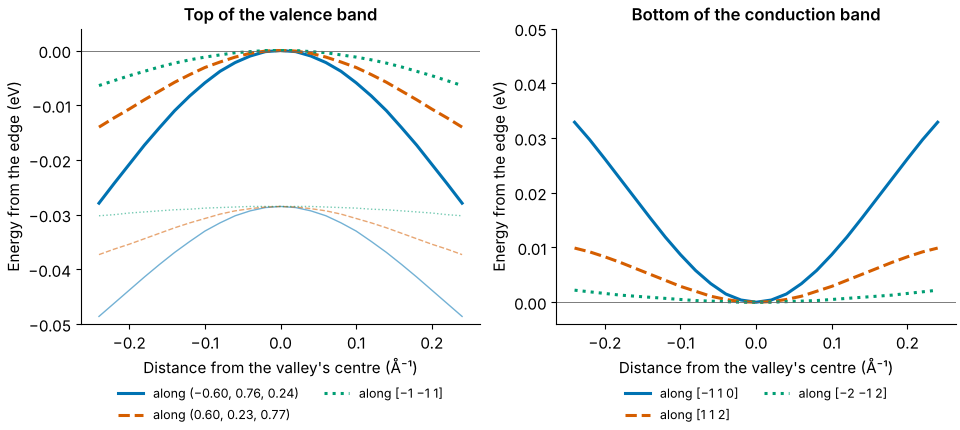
The interpolated bands of MnAg2B12O21 (S3) near each edge, in r²SCAN+U, along the three principal axes of that side's conductivity. Thick lines are the band at the edge, and thin ones any of the next three that come into view. The two panels have their own scales.

The band at the holes' edge, in eV from that edge, through k = (0.5, 0.5, 0.5):

| Distance (Å⁻¹) | Along (−0.60, 0.76, 0.24) | Along (0.60, 0.23, 0.77) | Along [−1 −1 1] |
| --- | --- | --- | --- |
| −0.24 | −0.0279 | −0.0140 | −0.0064 |
| −0.22 | −0.0243 | −0.0123 | −0.0055 |
| −0.20 | −0.0208 | −0.0107 | −0.0046 |
| −0.18 | −0.0173 | −0.0090 | −0.0038 |
| −0.16 | −0.0141 | −0.0074 | −0.0030 |
| −0.14 | −0.0110 | −0.0058 | −0.0023 |
| −0.12 | −0.0083 | −0.0044 | −0.0017 |
| −0.10 | −0.0059 | −0.0031 | −0.0012 |
| −0.08 | −0.0038 | −0.0021 | −0.0008 |
| −0.06 | −0.0022 | −0.0012 | −0.0004 |
| −0.04 | −0.0010 | −0.0005 | −0.0002 |
| −0.02 | −0.0002 | −0.0001 | 0.0000 |
| 0.00 | 0.0000 | 0.0000 | 0.0000 |
| 0.02 | −0.0002 | −0.0001 | 0.0000 |
| 0.04 | −0.0010 | −0.0005 | −0.0002 |
| 0.06 | −0.0022 | −0.0012 | −0.0004 |
| 0.08 | −0.0038 | −0.0021 | −0.0008 |
| 0.10 | −0.0059 | −0.0031 | −0.0012 |
| 0.12 | −0.0083 | −0.0044 | −0.0017 |
| 0.14 | −0.0110 | −0.0058 | −0.0023 |
| 0.16 | −0.0141 | −0.0074 | −0.0030 |
| 0.18 | −0.0173 | −0.0090 | −0.0038 |
| 0.20 | −0.0208 | −0.0107 | −0.0046 |
| 0.22 | −0.0243 | −0.0123 | −0.0055 |
| 0.24 | −0.0279 | −0.0140 | −0.0064 |

Its rise is its mean move away from the gap at ±0.04 Å⁻¹, and a parabola has m/mₑ = 3.81 eV Å² × k² over that rise. These masses are the fitted series' at this one point, and the next section's average over all the warm carriers.

| Along | Rise (meV) | Mass (mₑ) |
| --- | --- | --- |
| (−0.60, 0.76, 0.24) | 1.00 | 6.1 |
| (0.60, 0.23, 0.77) | 0.50 | 12 |
| [−1 −1 1] | 0.20 | flat |

The band at the electrons' edge, in eV from that edge, through k = (0.5, 0.5, 0.5):

| Distance (Å⁻¹) | Along [−1 1 0] | Along [1 1 2] | Along [−2 −1 2] |
| --- | --- | --- | --- |
| −0.24 | 0.0329 | 0.0099 | 0.0022 |
| −0.22 | 0.0297 | 0.0092 | 0.0019 |
| −0.20 | 0.0262 | 0.0083 | 0.0016 |
| −0.18 | 0.0226 | 0.0073 | 0.0013 |
| −0.16 | 0.0190 | 0.0062 | 0.0011 |
| −0.14 | 0.0154 | 0.0051 | 0.0009 |
| −0.12 | 0.0119 | 0.0040 | 0.0007 |
| −0.10 | 0.0087 | 0.0029 | 0.0005 |
| −0.08 | 0.0058 | 0.0020 | 0.0003 |
| −0.06 | 0.0034 | 0.0011 | 0.0002 |
| −0.04 | 0.0015 | 0.0005 | 0.0001 |
| −0.02 | 0.0004 | 0.0001 | 0.0000 |
| 0.00 | 0.0000 | 0.0000 | 0.0000 |
| 0.02 | 0.0004 | 0.0001 | 0.0000 |
| 0.04 | 0.0015 | 0.0005 | 0.0001 |
| 0.06 | 0.0034 | 0.0011 | 0.0002 |
| 0.08 | 0.0058 | 0.0020 | 0.0003 |
| 0.10 | 0.0087 | 0.0029 | 0.0005 |
| 0.12 | 0.0119 | 0.0040 | 0.0007 |
| 0.14 | 0.0154 | 0.0051 | 0.0009 |
| 0.16 | 0.0190 | 0.0062 | 0.0011 |
| 0.18 | 0.0226 | 0.0073 | 0.0013 |
| 0.20 | 0.0262 | 0.0083 | 0.0016 |
| 0.22 | 0.0297 | 0.0092 | 0.0019 |
| 0.24 | 0.0329 | 0.0099 | 0.0022 |

Its rises and masses are found in the same way.

| Along | Rise (meV) | Mass (mₑ) |
| --- | --- | --- |
| [−1 1 0] | 1.50 | 4.1 |
| [1 1 2] | 0.50 | 12 |
| [−2 −1 2] | 0.10 | flat |

### Effective masses

The mass that counts for conduction averages over every valley and band that the carriers occupy. With one time τ between collisions, σ = ne²τ/m, so the calculated σ/τ and n give the tensor 1/m without any knowledge of τ.

For holes at 300 K, BoltzTraP2 returned these densities and conductivities, with σ/τ in 10¹⁶ S/(m s):

| Fermi level into the band (eV) | Holes per cm³ | xx | xy | xz | yy | yz | zz |
| --- | --- | --- | --- | --- | --- | --- | --- |
| −0.300 | 1.36×10¹⁶ | 0.0005 | −0.0003 | 0.0000 | 0.0006 | 0.0001 | 0.0003 |
| −0.280 | 2.94×10¹⁶ | 0.0010 | −0.0006 | −0.0001 | 0.0013 | 0.0003 | 0.0006 |
| −0.260 | 6.38×10¹⁶ | 0.0022 | −0.0013 | −0.0002 | 0.0027 | 0.0006 | 0.0014 |
| −0.240 | 1.38×10¹⁷ | 0.0048 | −0.0029 | −0.0005 | 0.0059 | 0.0014 | 0.0029 |
| −0.220 | 3.00×10¹⁷ | 0.0103 | −0.0063 | −0.0011 | 0.0128 | 0.0030 | 0.0064 |
| −0.200 | 6.49×10¹⁷ | 0.0223 | −0.0137 | −0.0023 | 0.0277 | 0.0065 | 0.0138 |
| −0.180 | 1.41×10¹⁸ | 0.0484 | −0.0297 | −0.0050 | 0.0601 | 0.0141 | 0.0300 |
| −0.160 | 3.05×10¹⁸ | 0.1047 | −0.0643 | −0.0109 | 0.1301 | 0.0305 | 0.0649 |
| −0.140 | 6.60×10¹⁸ | 0.2266 | −0.1390 | −0.0236 | 0.2815 | 0.0660 | 0.1405 |
| −0.120 | 1.43×10¹⁹ | 0.4893 | −0.3002 | −0.0510 | 0.6078 | 0.1425 | 0.3031 |
| −0.100 | 3.08×10¹⁹ | 1.0513 | −0.6451 | −0.1099 | 1.3067 | 0.3062 | 0.6508 |
| −0.080 | 6.63×10¹⁹ | 2.2365 | −1.3731 | −0.2349 | 2.7834 | 0.6519 | 1.3817 |

Between those rows, the 1.0×10¹⁷ holes per cm³ of a net doping of 10¹⁷ have this σ/τ, in the same unit:

```
    0.003439    -0.002109    -0.000358
   -0.002109     0.004269     0.001001
   -0.000358     0.001001     0.002132
```

Dividing by ne²/mₑ = 0.2818, also in that unit, gives 1/m in 1/mₑ:

```
    0.01220    -0.00748    -0.00127
   -0.00748     0.01515     0.00355
   -0.00127     0.00355     0.00757
```

Its principal masses are over 30 along (−0.60, 0.76, 0.24), over 30 along (0.60, 0.23, 0.77) and over 30 along [1 1 −1]. The conductivity mass of grains side by side is their harmonic mean, 85.9 mₑ, which says only that the band is flat and its carriers are localised. The Fermi level lies 0.248 eV from the edge, inside the gap, where one parabolic band of free electrons would hold 1.69×10¹⁵ per cm³. The density-of-states mass is therefore (1.00×10¹⁷/1.69×10¹⁵)^(2/3) = 15.2 mₑ.

With four different tenths of the k-points left out of the fit, though never the two at the edges, the conductivity mass is 86.35, 86.12, 86.06 and 86.11. Its largest change, 0.44 mₑ, is taken as the error from the sampling.

For electrons at 300 K, BoltzTraP2 returned these densities and conductivities, with σ/τ in 10¹⁶ S/(m s):

| Fermi level into the band (eV) | Electrons per cm³ | xx | xy | xz | yy | yz | zz |
| --- | --- | --- | --- | --- | --- | --- | --- |
| −0.296 | 1.05×10¹⁶ | 0.0006 | −0.0008 | 0.0001 | 0.0017 | 0.0001 | 0.0001 |
| −0.276 | 2.28×10¹⁶ | 0.0013 | −0.0016 | 0.0001 | 0.0037 | 0.0003 | 0.0003 |
| −0.256 | 4.95×10¹⁶ | 0.0028 | −0.0035 | 0.0003 | 0.0080 | 0.0006 | 0.0006 |
| −0.236 | 1.07×10¹⁷ | 0.0060 | −0.0077 | 0.0006 | 0.0173 | 0.0013 | 0.0014 |
| −0.216 | 2.33×10¹⁷ | 0.0130 | −0.0166 | 0.0013 | 0.0375 | 0.0027 | 0.0030 |
| −0.196 | 5.04×10¹⁷ | 0.0283 | −0.0360 | 0.0027 | 0.0813 | 0.0060 | 0.0066 |
| −0.176 | 1.09×10¹⁸ | 0.0612 | −0.0781 | 0.0059 | 0.1762 | 0.0129 | 0.0143 |
| −0.156 | 2.37×10¹⁸ | 0.1325 | −0.1690 | 0.0128 | 0.3814 | 0.0279 | 0.0309 |
| −0.136 | 5.12×10¹⁸ | 0.2866 | −0.3655 | 0.0277 | 0.8247 | 0.0604 | 0.0669 |
| −0.116 | 1.11×10¹⁹ | 0.6180 | −0.7882 | 0.0598 | 1.7780 | 0.1301 | 0.1441 |
| −0.096 | 2.39×10¹⁹ | 1.3244 | −1.6891 | 0.1279 | 3.8096 | 0.2788 | 0.3086 |
| −0.076 | 5.10×10¹⁹ | 2.8017 | −3.5730 | 0.2698 | 8.0552 | 0.5890 | 0.6520 |

Between those rows, the 1.0×10¹⁷ electrons per cm³ of a net doping of 10¹⁷ have this σ/τ, in the same unit:

```
    0.005604    -0.007148     0.000543
   -0.007148     0.016128     0.001181
    0.000543     0.001181     0.001308
```

Dividing by ne²/mₑ = 0.2818, also in that unit, gives 1/m in 1/mₑ:

```
    0.01989    -0.02537     0.00193
   -0.02537     0.05723     0.00419
    0.00193     0.00419     0.00464
```

Its principal masses are 14 along [−1 1 0], over 30 along [1 1 2] and over 30 along [−2 −1 2]. The conductivity mass of grains side by side is their harmonic mean, 36.7 mₑ, which says only that the band is flat and its carriers are localised. The Fermi level lies 0.238 eV from the edge, inside the gap, where one parabolic band of free electrons would hold 2.50×10¹⁵ per cm³. The density-of-states mass is therefore (1.00×10¹⁷/2.50×10¹⁵)^(2/3) = 11.7 mₑ.

With four different tenths of the k-points left out of the fit, though never the two at the edges, the conductivity mass is 36.78, 36.80, 36.87 and 36.82. Its largest change, 0.17 mₑ, is taken as the error from the sampling. BoltzTraP2's four fits and sums, for both carriers, took 29 s on 4 CPUs (AMD EPYC).

Hotter carriers reach further from the edge, where a band is no longer a parabola and other valleys begin:

| Carriers | T (K) | Lightest | Middle | Heaviest | Conductivity mass | Density-of-states mass |
| --- | --- | --- | --- | --- | --- | --- |
| holes | 300 | over 30 | over 30 | over 30 | over 30 | 15.2 |
| holes | 600 | over 30 | over 30 | over 30 | over 30 | 11.5 |
| holes | 900 | over 30 | over 30 | over 30 | over 30 | 9.02 |
| electrons | 300 | 14.2 | over 30 | over 30 | over 30 | 11.7 |
| electrons | 600 | 28.2 | over 30 | over 30 | over 30 | 7.89 |
| electrons | 900 | over 30 | over 30 | over 30 | over 30 | 5.89 |

### The undoped crystal

A band holds carriers as N = 2(m kT/2πħ²)^(3/2) levels at its edge would, with m the density-of-states mass above. Heat then excites nᵢ = √(N_c N_v) exp(−E_g/2kT) of each kind. The gap is 1.576 eV, as these bands have it, and is kept at its value for atoms at rest.

| T (K) | N_c (per cm³) | N_v (per cm³) | E_g/2kT | nᵢ (per cm³) | Fermi level above the valence top (eV) |
| --- | --- | --- | --- | --- | --- |
| 300 | 1.00×10²¹ | 1.49×10²¹ | 30.49 | 7.02×10⁷ | 0.793 |
| 600 | 1.57×10²¹ | 2.75×10²¹ | 15.24 | 4.99×10¹⁴ | 0.803 |
| 900 | 1.86×10²¹ | 3.53×10²¹ | 10.16 | 9.90×10¹⁶ | 0.813 |

### Limits

A mass's error bar is its largest change when a tenth of the k-points is left out of the fit. That covers the sampling alone, and not the functional or the model. Spin–orbit coupling is left out of S3, though heavy elements make up much of a band edge in the run that relaxed the cell, so that side's mass is uncertain. Any open shell's filling is the one in which the run settled, and wasn't compared with others. No Boltzmann mobility is given. Moments that heat has disordered would scatter the carriers and change their bands, which this calculation leaves out. Whether the crystal can be doped is a question for its defects.

## Molecular dynamics of MnAg2B12O21, polymorph S3

Classical molecular dynamics in a learned interatomic potential, by velocity Verlet with stochastic rescaling of the velocities and of the cell, which sample the constant-temperature, constant-pressure ensemble. It asks whether the structure survives heat, where it melts, and how its atoms move. The nuclei are classical, which overstates the heat capacity and the expansion of light or stiffly bound atoms near room temperature, and understates their motion. The potential has no explicit electrons or spins. The runs last tens of picoseconds in small boxes, so surviving them shows that nothing happens quickly, and says nothing of slow decomposition.

### The box

Relaxed again in the learned potential, the cell has 36 atoms, with a = 7.262, b = 7.628 and c = 7.992 Å, α = 79.0°, β = 71.2° and γ = 65.2°. Its volume is 10.548 Å³ per atom, 2.0% more than in r²SCAN+rVV10. This is the smallest cell with its shortest edges, and all directions below refer to it.

| Atom | Element | x | y | z |
| --- | --- | --- | --- | --- |
| 1 | B | 0.4914 | 0.3604 | 0.4583 |
| 2 | B | 0.7952 | 0.0707 | 0.5677 |
| 3 | B | 0.4007 | 0.5574 | 0.1997 |
| 4 | B | 0.6416 | 0.5448 | 0.9058 |
| 5 | B | 0.4885 | 0.8500 | 0.2861 |
| 6 | B | 0.3839 | 0.8539 | 0.6062 |
| 7 | B | 0.2528 | 0.0075 | 0.8796 |
| 8 | B | 0.2591 | 0.1475 | 0.1525 |
| 9 | B | 0.0728 | 0.4490 | 0.3040 |
| 10 | B | 0.8452 | 0.5379 | 0.5988 |
| 11 | B | 0.8069 | 0.7237 | 0.0065 |
| 12 | B | 0.9989 | 0.9265 | 0.7953 |
| 13 | O | 0.9406 | 0.9694 | 0.4229 |
| 14 | O | 0.8210 | 0.0453 | 0.7324 |
| 15 | O | 0.3163 | 0.4927 | 0.5580 |
| 16 | O | 0.5353 | 0.3822 | 0.2762 |
| 17 | O | 0.6061 | 0.2075 | 0.5474 |
| 18 | O | 0.4488 | 0.5534 | 0.0132 |
| 19 | O | 0.0509 | 0.0376 | 0.8931 |
| 20 | O | 0.1862 | 0.8487 | 0.6331 |
| 21 | O | 0.4161 | 0.9138 | 0.7411 |
| 22 | O | 0.6815 | 0.8294 | 0.1482 |
| 23 | O | 0.3704 | 0.7352 | 0.2707 |
| 24 | O | 0.5366 | 0.8011 | 0.4558 |
| 25 | O | 0.3084 | 0.0691 | 0.9968 |
| 26 | O | 0.7798 | 0.5682 | 0.9711 |
| 27 | O | 0.6900 | 0.5005 | 0.7346 |
| 28 | O | 0.9155 | 0.6690 | 0.6161 |
| 29 | O | 0.1630 | 0.5826 | 0.2855 |
| 30 | O | 0.1348 | 0.3433 | 0.1612 |
| 31 | O | 0.9239 | 0.4305 | 0.4512 |
| 32 | O | 0.9804 | 0.7581 | 0.9054 |
| 33 | O | 0.3437 | 0.0532 | 0.2855 |
| 34 | Mn | 0.1342 | 0.7253 | 0.4717 |
| 35 | Ag | 0.2883 | 0.4503 | 0.8491 |
| 36 | Ag | 0.8016 | 0.0725 | 0.1762 |

It was repeated 2×2×2 times, which gives 288 atoms and a box 12.7 Å wide at its narrowest. The time step was 2 fs, set by the lightest atom.

### Heating until it flows

Three independent runs began at 100 K and were heated at 20 K/ps at zero pressure, with the cell free to change size and shape. The first run's table has every element. Each row is a mean over 2 ps. An element's order is the projection of its 20 strongest Bragg amplitudes on those of the crystal at rest, Re Σ F(hkl) F₀(hkl)* / Σ |F₀(hkl)|². Vibration lowers it gently, and melting takes it to 0. Its move is the mean squared shift, in Å², of its atoms' mean positions since two rows before. The order counts as lost from where its mean over the atoms stays under 0.25, which sliding layers or turning groups can bring about too. The box flows from where every element's move stays over 1.5 Å².

| T (K) | Enthalpy (meV/atom) | V (Å³/atom) | B order | O order | Mn order | Ag order | Mean order | B move | O move | Mn move | Ag move |
| --- | --- | --- | --- | --- | --- | --- | --- | --- | --- | --- | --- |
| 120 | 0.0 | 10.583 | 0.99 | 0.98 | 1.00 | 0.99 | 0.99 | 0.00 | 0.00 | 0.00 | 0.00 |
| 160 | 9.4 | 10.626 | 0.99 | 0.98 | 1.00 | 0.98 | 0.98 | 0.00 | 0.00 | 0.00 | 0.00 |
| 200 | 20.7 | 10.680 | 0.98 | 0.97 | 1.00 | 0.97 | 0.97 | 0.00 | 0.00 | 0.00 | 0.00 |
| 240 | 31.2 | 10.639 | 0.98 | 0.97 | 1.00 | 0.97 | 0.97 | 0.00 | 0.00 | 0.00 | 0.00 |
| 280 | 40.1 | 10.638 | 0.98 | 0.97 | 1.00 | 0.96 | 0.97 | 0.00 | 0.00 | 0.00 | 0.00 |
| 320 | 53.8 | 10.611 | 0.97 | 0.96 | 0.99 | 0.96 | 0.96 | 0.00 | 0.00 | 0.00 | 0.00 |
| 360 | 62.7 | 10.780 | 0.97 | 0.94 | 0.99 | 0.95 | 0.95 | 0.00 | 0.00 | 0.00 | 0.01 |
| 400 | 71.0 | 10.769 | 0.96 | 0.93 | 0.99 | 0.94 | 0.94 | 0.01 | 0.01 | 0.00 | 0.02 |
| 440 | 85.3 | 10.848 | 0.96 | 0.93 | 0.99 | 0.94 | 0.94 | 0.00 | 0.00 | 0.00 | 0.00 |
| 480 | 94.2 | 10.870 | 0.95 | 0.91 | 0.99 | 0.92 | 0.93 | 0.00 | 0.00 | 0.00 | 0.01 |
| 520 | 102.1 | 10.841 | 0.95 | 0.91 | 0.99 | 0.93 | 0.93 | 0.00 | 0.00 | 0.00 | 0.01 |
| 560 | 117.5 | 10.915 | 0.94 | 0.90 | 0.99 | 0.90 | 0.91 | 0.00 | 0.00 | 0.00 | 0.01 |
| 600 | 128.0 | 10.899 | 0.90 | 0.85 | 0.97 | 0.87 | 0.87 | 0.01 | 0.03 | 0.01 | 0.02 |
| 640 | 132.9 | 10.828 | 0.93 | 0.88 | 0.99 | 0.89 | 0.90 | 0.01 | 0.01 | 0.00 | 0.02 |
| 680 | 151.0 | 10.814 | 0.93 | 0.88 | 0.98 | 0.90 | 0.90 | 0.02 | 0.03 | 0.01 | 0.02 |
| 720 | 164.1 | 10.884 | 0.91 | 0.86 | 0.98 | 0.86 | 0.88 | 0.01 | 0.01 | 0.00 | 0.02 |
| 760 | 168.7 | 10.930 | 0.92 | 0.88 | 0.98 | 0.88 | 0.90 | 0.01 | 0.01 | 0.01 | 0.01 |
| 800 | 182.3 | 10.962 | 0.91 | 0.86 | 0.97 | 0.85 | 0.88 | 0.00 | 0.01 | 0.00 | 0.03 |
| 840 | 191.0 | 10.858 | 0.91 | 0.86 | 0.98 | 0.86 | 0.88 | 0.00 | 0.01 | 0.00 | 0.02 |
| 880 | 203.2 | 11.095 | 0.90 | 0.83 | 0.98 | 0.86 | 0.86 | 0.01 | 0.02 | 0.00 | 0.03 |
| 920 | 216.7 | 11.159 | 0.84 | 0.75 | 0.97 | 0.80 | 0.79 | 0.07 | 0.12 | 0.01 | 0.10 |
| 960 | 228.7 | 11.095 | 0.86 | 0.77 | 0.97 | 0.81 | 0.81 | 0.02 | 0.03 | 0.01 | 0.05 |
| 1000 | 247.5 | 11.213 | 0.84 | 0.76 | 0.96 | 0.78 | 0.79 | 0.05 | 0.08 | 0.03 | 0.10 |
| 1040 | 254.4 | 11.319 | 0.82 | 0.73 | 0.95 | 0.72 | 0.77 | 0.03 | 0.06 | 0.02 | 0.11 |
| 1080 | 260.3 | 11.361 | 0.84 | 0.74 | 0.96 | 0.77 | 0.78 | 0.03 | 0.04 | 0.02 | 0.08 |
| 1120 | 274.2 | 11.590 | 0.76 | 0.66 | 0.95 | 0.70 | 0.70 | 0.06 | 0.10 | 0.03 | 0.11 |
| 1160 | 283.5 | 11.335 | 0.75 | 0.64 | 0.91 | 0.66 | 0.69 | 0.06 | 0.10 | 0.04 | 0.10 |
| 1200 | 296.7 | 11.454 | 0.76 | 0.63 | 0.93 | 0.69 | 0.68 | 0.03 | 0.06 | 0.03 | 0.08 |
| 1240 | 317.4 | 11.463 | 0.75 | 0.64 | 0.93 | 0.64 | 0.69 | 0.04 | 0.06 | 0.02 | 0.12 |
| 1280 | 323.3 | 11.631 | 0.73 | 0.59 | 0.92 | 0.66 | 0.65 | 0.04 | 0.07 | 0.02 | 0.12 |
| 1320 | 334.6 | 11.540 | 0.76 | 0.62 | 0.95 | 0.68 | 0.68 | 0.03 | 0.05 | 0.04 | 0.13 |
| 1360 | 350.9 | 11.592 | 0.77 | 0.64 | 0.95 | 0.71 | 0.70 | 0.03 | 0.06 | 0.01 | 0.08 |
| 1400 | 369.4 | 11.581 | 0.72 | 0.58 | 0.91 | 0.64 | 0.64 | 0.04 | 0.07 | 0.05 | 0.09 |
| 1440 | 374.5 | 11.542 | 0.70 | 0.56 | 0.92 | 0.62 | 0.62 | 0.11 | 0.15 | 0.04 | 0.18 |
| 1480 | 373.2 | 11.521 | 0.65 | 0.50 | 0.91 | 0.62 | 0.57 | 0.13 | 0.17 | 0.11 | 0.17 |
| 1520 | 400.7 | 11.754 | 0.63 | 0.46 | 0.88 | 0.55 | 0.53 | 0.12 | 0.18 | 0.10 | 0.29 |
| 1560 | 420.4 | 11.771 | 0.63 | 0.45 | 0.83 | 0.53 | 0.53 | 0.14 | 0.22 | 0.24 | 0.22 |
| 1600 | 424.3 | 11.946 | 0.57 | 0.38 | 0.82 | 0.47 | 0.46 | 0.11 | 0.15 | 0.14 | 0.37 |
| 1640 | 456.8 | 12.030 | 0.52 | 0.32 | 0.72 | 0.38 | 0.40 | 0.21 | 0.29 | 0.22 | 0.72 |
| 1680 | 441.0 | 11.934 | 0.58 | 0.43 | 0.80 | 0.46 | 0.49 | 0.17 | 0.24 | 0.14 | 1.84 |
| 1720 | 466.8 | 11.853 | 0.57 | 0.43 | 0.82 | 0.40 | 0.48 | 0.20 | 0.28 | 0.26 | 2.09 |
| 1760 | 468.2 | 12.136 | 0.51 | 0.35 | 0.79 | 0.33 | 0.42 | 0.20 | 0.25 | 0.23 | 0.99 |
| 1800 | 490.0 | 12.511 | 0.44 | 0.30 | 0.78 | 0.33 | 0.36 | 0.33 | 0.41 | 0.24 | 1.55 |
| 1840 | 513.2 | 12.476 | 0.41 | 0.29 | 0.79 | 0.31 | 0.34 | 0.60 | 0.77 | 0.38 | 1.88 |
| 1880 | 538.1 | 12.668 | 0.35 | 0.22 | 0.72 | 0.22 | 0.28 | 0.36 | 0.53 | 0.42 | 6.15 |
| 1920 | 559.5 | 12.452 | 0.27 | 0.15 | 0.65 | 0.12 | 0.20 | 0.85 | 1.14 | 0.51 | 13.02 |
| 1960 | 589.6 | 12.907 | 0.17 | 0.10 | 0.56 | 0.15 | 0.14 | 1.07 | 1.37 | 0.72 | 9.33 |
| 2000 | 614.8 | 12.934 | 0.12 | 0.05 | 0.35 | 0.09 | 0.08 | 1.42 | 2.07 | 2.42 | 9.12 |
| 2040 | 609.6 | 13.143 | 0.08 | 0.02 | 0.25 | 0.07 | 0.05 | 1.51 | 2.23 | 2.03 | 12.99 |
| 2080 | 646.9 | 13.544 | 0.04 | 0.01 | 0.18 | 0.02 | 0.03 | 2.34 | 3.31 | 4.52 | 17.55 |
| 2120 | 630.2 | 13.962 | 0.02 | 0.00 | 0.22 | 0.00 | 0.01 | 1.72 | 2.83 | 5.01 | 31.26 |
| 2160 | 660.3 | 13.820 | 0.06 | 0.00 | 0.06 | 0.02 | 0.03 | 1.62 | 2.08 | 1.87 | 20.45 |
| 2200 | 695.0 | 14.495 | 0.06 | 0.02 | 0.22 | 0.01 | 0.04 | 1.77 | 2.63 | 2.01 | 19.25 |

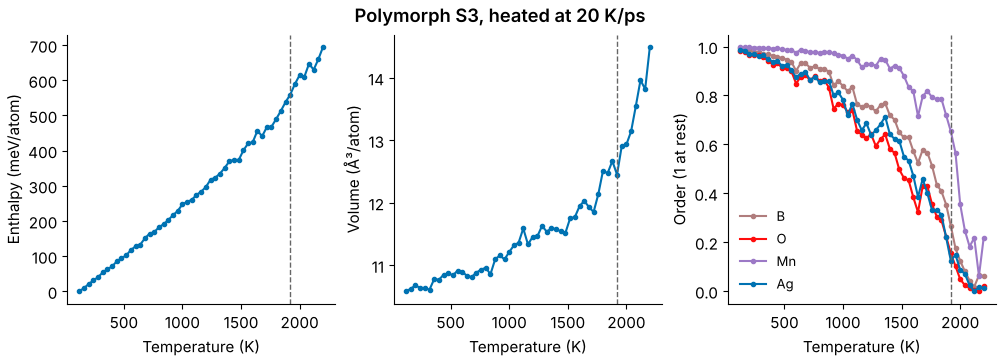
The enthalpy (from the first point), volume and each element's order as polymorph S3 is heated at 20 K/ps in the learned potential. The dashed line, at 1920 K, is where the order's mean over the atoms falls under 0.25 for good.

Heated at 20 K/ps, the crystal lost its order at about 1920 K, and all its atoms flowed from about 2040 K. A perfect crystal with no surface superheats at this rate, so it would melt below where it flowed.

Another run, with the order's mean over the atoms, and the least move among the elements:

| T (K) | Enthalpy (meV/atom) | V (Å³/atom) | Mean order | Move |
| --- | --- | --- | --- | --- |
| 120 | 0.0 | 10.582 | 0.99 | 0.00 |
| 160 | 8.6 | 10.646 | 0.98 | 0.00 |
| 200 | 20.6 | 10.632 | 0.98 | 0.00 |
| 240 | 29.6 | 10.584 | 0.98 | 0.00 |
| 280 | 43.8 | 10.632 | 0.97 | 0.00 |
| 320 | 51.4 | 10.623 | 0.96 | 0.00 |
| 360 | 63.0 | 10.656 | 0.95 | 0.00 |
| 400 | 78.5 | 10.723 | 0.95 | 0.00 |
| 440 | 86.0 | 10.742 | 0.95 | 0.00 |
| 480 | 89.9 | 10.828 | 0.94 | 0.00 |
| 520 | 105.4 | 10.841 | 0.94 | 0.00 |
| 560 | 115.3 | 10.805 | 0.93 | 0.00 |
| 600 | 126.0 | 10.723 | 0.92 | 0.00 |
| 640 | 135.0 | 10.838 | 0.92 | 0.00 |
| 680 | 148.1 | 10.900 | 0.91 | 0.00 |
| 720 | 169.3 | 10.914 | 0.91 | 0.00 |
| 760 | 178.5 | 10.958 | 0.90 | 0.00 |
| 800 | 194.9 | 11.024 | 0.85 | 0.02 |
| 840 | 203.6 | 11.025 | 0.83 | 0.01 |
| 880 | 211.8 | 11.085 | 0.81 | 0.05 |
| 920 | 219.6 | 11.181 | 0.81 | 0.01 |
| 960 | 231.2 | 11.243 | 0.77 | 0.08 |
| 1000 | 236.2 | 11.149 | 0.81 | 0.01 |
| 1040 | 260.3 | 11.235 | 0.75 | 0.03 |
| 1080 | 258.2 | 11.194 | 0.76 | 0.03 |
| 1120 | 276.3 | 11.269 | 0.77 | 0.02 |
| 1160 | 298.6 | 11.180 | 0.73 | 0.02 |
| 1200 | 293.2 | 11.291 | 0.74 | 0.02 |
| 1240 | 309.7 | 11.486 | 0.72 | 0.04 |
| 1280 | 334.3 | 11.461 | 0.69 | 0.03 |
| 1320 | 336.4 | 11.725 | 0.67 | 0.01 |
| 1360 | 344.1 | 11.465 | 0.66 | 0.03 |
| 1400 | 364.1 | 11.384 | 0.63 | 0.06 |
| 1440 | 363.6 | 11.396 | 0.63 | 0.06 |
| 1480 | 391.9 | 11.728 | 0.51 | 0.15 |
| 1520 | 400.4 | 11.807 | 0.44 | 0.17 |
| 1560 | 415.3 | 11.824 | 0.35 | 0.35 |
| 1600 | 438.6 | 12.184 | 0.27 | 0.35 |
| 1640 | 452.9 | 12.157 | 0.20 | 0.19 |
| 1680 | 455.8 | 12.170 | 0.22 | 0.19 |
| 1720 | 484.8 | 12.531 | 0.20 | 0.38 |
| 1760 | 504.2 | 12.886 | 0.17 | 0.52 |
| 1800 | 527.7 | 12.742 | 0.13 | 0.65 |
| 1840 | 545.9 | 13.019 | 0.12 | 0.42 |
| 1880 | 563.0 | 13.616 | 0.07 | 1.56 |
| 1920 | 580.2 | 13.399 | 0.06 | 1.30 |
| 1960 | 586.9 | 13.575 | 0.06 | 1.39 |
| 2000 | 610.5 | 14.225 | 0.03 | 1.97 |
| 2040 | 599.2 | 14.181 | 0.03 | 2.49 |
| 2080 | 619.8 | 14.355 | 0.03 | 1.74 |
| 2120 | 675.7 | 14.507 | 0.03 | 2.16 |
| 2160 | 685.8 | 14.448 | -0.01 | 2.81 |

Another run, with the order's mean over the atoms, and the least move among the elements:

| T (K) | Enthalpy (meV/atom) | V (Å³/atom) | Mean order | Move |
| --- | --- | --- | --- | --- |
| 120 | 0.0 | 10.643 | 0.99 | 0.00 |
| 160 | 9.7 | 10.659 | 0.98 | 0.00 |
| 200 | 19.2 | 10.635 | 0.98 | 0.00 |
| 240 | 28.0 | 10.625 | 0.98 | 0.00 |
| 280 | 41.0 | 10.681 | 0.97 | 0.00 |
| 320 | 53.0 | 10.631 | 0.96 | 0.00 |
| 360 | 63.8 | 10.684 | 0.96 | 0.00 |
| 400 | 73.2 | 10.755 | 0.95 | 0.00 |
| 440 | 82.6 | 10.827 | 0.94 | 0.00 |
| 480 | 95.2 | 10.812 | 0.93 | 0.00 |
| 520 | 104.7 | 10.829 | 0.93 | 0.00 |
| 560 | 116.9 | 10.791 | 0.92 | 0.00 |
| 600 | 127.0 | 10.833 | 0.92 | 0.00 |
| 640 | 143.9 | 10.948 | 0.91 | 0.00 |
| 680 | 145.5 | 10.862 | 0.91 | 0.00 |
| 720 | 164.8 | 10.978 | 0.87 | 0.01 |
| 760 | 178.8 | 11.170 | 0.86 | 0.00 |
| 800 | 186.9 | 11.154 | 0.86 | 0.00 |
| 840 | 197.5 | 10.927 | 0.85 | 0.00 |
| 880 | 211.8 | 11.086 | 0.87 | 0.01 |
| 920 | 206.4 | 11.034 | 0.84 | 0.00 |
| 960 | 232.5 | 11.178 | 0.80 | 0.01 |
| 1000 | 241.1 | 11.165 | 0.77 | 0.03 |
| 1040 | 259.6 | 11.238 | 0.76 | 0.01 |
| 1080 | 258.4 | 11.219 | 0.77 | 0.04 |
| 1120 | 279.9 | 11.415 | 0.73 | 0.02 |
| 1160 | 288.8 | 11.214 | 0.76 | 0.02 |
| 1200 | 311.5 | 11.454 | 0.70 | 0.02 |
| 1240 | 314.2 | 11.360 | 0.69 | 0.02 |
| 1280 | 319.9 | 11.472 | 0.71 | 0.02 |
| 1320 | 335.4 | 11.563 | 0.71 | 0.02 |
| 1360 | 344.3 | 11.436 | 0.70 | 0.01 |
| 1400 | 363.7 | 11.439 | 0.67 | 0.05 |
| 1440 | 382.0 | 11.458 | 0.61 | 0.05 |
| 1480 | 384.3 | 11.599 | 0.48 | 0.19 |
| 1520 | 400.0 | 11.806 | 0.48 | 0.10 |
| 1560 | 413.7 | 11.925 | 0.51 | 0.14 |
| 1600 | 435.1 | 12.115 | 0.46 | 0.08 |
| 1640 | 433.1 | 12.047 | 0.51 | 0.09 |
| 1680 | 448.2 | 12.035 | 0.45 | 0.14 |
| 1720 | 462.6 | 11.852 | 0.49 | 0.13 |
| 1760 | 473.5 | 11.969 | 0.43 | 0.10 |
| 1800 | 508.5 | 12.140 | 0.36 | 0.17 |
| 1840 | 512.1 | 12.138 | 0.32 | 0.37 |
| 1880 | 536.9 | 12.556 | 0.25 | 0.35 |
| 1920 | 566.0 | 13.016 | 0.18 | 0.35 |
| 1960 | 575.7 | 13.065 | 0.15 | 0.71 |
| 2000 | 575.7 | 13.491 | 0.13 | 0.82 |
| 2040 | 604.9 | 13.624 | 0.11 | 1.05 |
| 2080 | 621.2 | 13.504 | 0.07 | 0.82 |
| 2120 | 622.3 | 14.172 | 0.04 | 1.20 |
| 2160 | 676.4 | 14.418 | 0.04 | 0.96 |
| 2200 | 659.5 | 14.178 | 0.04 | 2.26 |
| 2240 | 678.9 | 14.234 | 0.03 | 2.30 |
| 2280 | 707.3 | 14.569 | 0.01 | 2.15 |
| 2320 | 720.2 | 14.750 | 0.01 | 2.85 |
| 2360 | 710.0 | 14.590 | -0.01 | 3.13 |

Read in the same way, the runs give:

| Run | Order lost (K) | Flows (K) |
| --- | --- | --- |
| 1 | 1920 | 2040 |
| 2 | 1640 | 2000 |
| 3 | 1880 | 2200 |

Over 3 independent heating runs the order was lost at 1813 ± 87 K. That error is the runs' scatter, and leaves out the potential's own. It is the standard error of the mean, or half the step between rows if that is larger.

### The crystal beside its own melt

A second copy of the box was melted, and cooled to 1440 K. That melt and the crystal were each followed there for 8 ps at zero pressure. The enthalpy is from the crystal at rest. Errors are from five blocks, and are doubled, since blocks so short are correlated.

|  | Enthalpy (meV/atom) | V (Å³/atom) |
| --- | --- | --- |
| Crystal | 402.8 ± 6.8 | 11.610 ± 0.107 |
| Melt | 470.8 ± 7.2 | 13.955 ± 0.169 |

So the heat of melting at that temperature is 470.8 − 402.8 = 68 ± 10 meV per atom, and the volume changes by 13.955/11.610 − 1 = 20%. A melt that is thick at that temperature may not have had time to settle, which those errors leave out.

A surface takes away the barrier to melting, so such a melt was stacked on a slab of the crystal 28.5 Å thick, cut across the b axis where that leaves the least dipole. That gave 864 atoms, 46.9 Å long, with two interfaces of 234 Å². Copies settled for 4 ps at each temperature and then ran for 40 ps at zero pressure. Melting takes up heat and freezing gives it out, so the enthalpy shows which side grows. The table has it in meV per atom, from the mean of each run's first three values.

| Time (ps) | 1140 K | 1290 K | 1430 K | 1570 K | 1710 K | 1860 K |
| --- | --- | --- | --- | --- | --- | --- |
| 1 | -2.4 | -0.2 | 3.7 | 4.4 | 1.0 | 8.1 |
| 3 | 0.1 | 3.4 | -5.6 | -3.8 | -0.5 | -9.9 |
| 5 | 2.3 | -3.2 | 1.9 | -0.6 | -0.4 | 1.9 |
| 7 | -1.0 | 3.0 | -1.4 | -4.7 | 8.9 | 9.0 |
| 9 | -4.9 | 2.4 | -6.2 | 3.0 | 11.2 | 11.6 |
| 11 | -1.1 | 0.4 | -2.0 | 10.1 | 13.3 | 9.4 |
| 13 | -2.5 | 0.2 | -7.2 | 19.4 | 0.5 | -6.0 |
| 15 | -3.2 | 0.4 | -7.5 | 18.6 | 11.0 | 11.0 |
| 17 | -0.1 | -7.2 | -8.9 | 14.1 | 5.5 | 0.5 |
| 19 | -10.0 | -6.7 | -2.9 | 13.3 | -3.1 | -1.0 |
| 21 | -11.3 | -4.6 | -11.3 | 18.1 | -11.3 | 6.6 |
| 23 | -14.8 | -3.5 | -4.6 | 6.6 | -1.5 | 11.2 |
| 25 | -11.6 | -5.8 | -6.1 | 7.5 | -1.5 | 14.8 |
| 27 | -8.4 | -2.9 | -10.0 | 12.1 | -0.4 | 9.3 |
| 29 | -11.3 | -5.6 | -1.9 | 9.8 | -5.5 | -3.8 |
| 31 | -8.7 | -1.5 | -3.6 | 8.7 | 8.0 | 8.3 |
| 33 | -12.0 | -0.7 | 9.8 | 14.5 | 5.0 | 5.2 |
| 35 | -7.5 | 0.4 | -13.0 | 26.4 | 1.3 | 3.6 |
| 37 | -6.0 | -0.7 | -4.3 | 20.2 | -1.2 | 8.8 |
| 39 | -12.7 | -4.3 | 0.7 | 15.9 | 0.6 | 3.5 |

The mean of the last three values, over the heat of melting of 68 meV per atom, is the run's rise, which is about the share of the box that melted between those times. It misses what melted sooner, so it can be small in a hot run whose slab has gone. Its error is from the scatter between successive values, taken 1.6 times since they are correlated. The table also gives the share of each element's atoms in the slab that ended within 1.5 Å of where they began, and the share of the melt's atoms within 0.7 Å of the crystal's lattice, carried on beyond its faces, at the start and at the end. A run melts if its rise is over 6% and over twice its error. If instead no element kept 30% of its places, its slab counts as gone, by melting while it settled, provided that a colder run melted. Otherwise it has only left its places, as sliding would do too. It grows if half the melt ends on the lattice, or if the enthalpy fell by 6% and the share on the lattice rose by 10 points, since a cold melt also gives out heat by relaxing.

| T (K) | Rise (%) | B kept (%) | O kept (%) | Mn kept (%) | Ag kept (%) | Melt on the lattice (%) | Verdict |
| --- | --- | --- | --- | --- | --- | --- | --- |
| 1140 | -13 ± 5 | 91 | 90 | 100 | 91 | 7 to 5 | steady |
| 1290 | -2 ± 5 | 88 | 84 | 100 | 66 | 6 to 5 | steady |
| 1430 | -8 ± 11 | 49 | 46 | 44 | 28 | 6 to 6 | steady |
| 1570 | 31 ± 8 | 39 | 33 | 62 | 6 | 6 to 8 | melts |
| 1710 | 0 ± 9 | 22 | 23 | 25 | 3 | 8 to 7 | slab gone |
| 1860 | 8 ± 13 | 7 | 8 | 12 | 0 | 6 to 5 | slab gone |

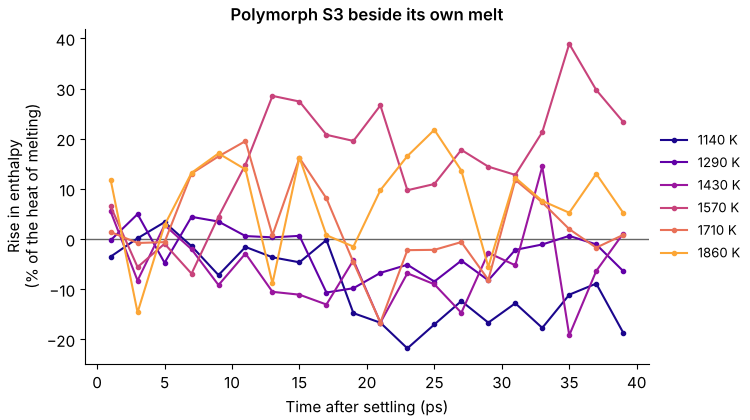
The enthalpy of a box of polymorph S3 and its melt against time, at 6 temperatures, from each run's start and as a share of the heat of melting. A rising line is melting, and a falling one is growth or a relaxing melt. A level line is a slab that neither melts nor grows, or one that has already gone. At 1710 and 1860 K the slab had gone, but any rise from the run's start to its end is too small or too uncertain to show by itself that it melted.

Beside its own melt it melted from 1570 K, and at 1430 K did not clearly melt in 40 ps. It was never seen to grow, so the melting point may be well below 1570 K, and below runs in which the slab stood. A complex crystal grows far more slowly than it melts, and a slab this thin can melt a little below the bulk. This is melting to a liquid of the same composition, and a real sample may first split into other compounds, which takes longer than any of these runs.

### Runs at fixed temperatures

Independent runs began from the crystal at rest. Each settled for 10 ps and was measured for 20 ps at zero pressure, and then ran for 20 ps in its mean cell with a weak thermostat, so that the vibrations are undisturbed. The temperatures were chosen from the runs above. The enthalpy is measured from the crystal at rest, and errors are from five blocks.

| T set (K) | T found (K) | Enthalpy (meV/atom) | V (Å³/atom) | a (Å) | b (Å) | c (Å) | α (°) | β (°) | γ (°) |
| --- | --- | --- | --- | --- | --- | --- | --- | --- | --- |
| 300 | 295 | 77.8 ± 0.7 | 10.647 ± 0.015 | 7.272 ± 0.011 | 7.689 ± 0.013 | 7.996 ± 0.009 | 79.09 ± 0.17 | 71.37 ± 0.06 | 65.05 ± 0.13 |
| 600 | 598 | 159.7 ± 1.6 | 10.879 ± 0.007 | 7.364 ± 0.025 | 7.841 ± 0.019 | 8.002 ± 0.014 | 79.08 ± 0.13 | 71.14 ± 0.21 | 63.81 ± 0.11 |
| 875 | 870 | 237.3 ± 3.7 | 11.146 ± 0.038 | 7.406 ± 0.048 | 8.010 ± 0.030 | 8.048 ± 0.034 | 79.95 ± 0.24 | 71.05 ± 0.35 | 62.82 ± 0.13 |
| 1150 | 1151 | 317.5 ± 1.4 | 11.345 ± 0.051 | 7.566 ± 0.052 | 7.981 ± 0.031 | 8.100 ± 0.038 | 79.68 ± 0.16 | 70.38 ± 0.41 | 62.55 ± 0.35 |
| 1450 | 1444 | 406.5 ± 2.6 | 11.581 ± 0.044 | 7.563 ± 0.042 | 8.058 ± 0.031 | 8.224 ± 0.026 | 80.47 ± 0.30 | 70.39 ± 0.35 | 62.08 ± 0.07 |

A run that is still changing shows a drift. These are successive tenths of each measured stretch, as the enthalpy in meV per atom and V in Å³ per atom.

| Tenth | 300 K | 600 K | 875 K | 1150 K | 1450 K |
| --- | --- | --- | --- | --- | --- |
| 1 | 73.0, 10.677 | 157.6, 10.874 | 226.0, 11.138 | 314.0, 11.397 | 406.9, 11.459 |
| 2 | 77.8, 10.689 | 153.1, 10.921 | 223.3, 10.973 | 313.6, 11.281 | 407.1, 11.627 |
| 3 | 80.1, 10.621 | 158.1, 10.897 | 236.0, 11.005 | 318.5, 11.408 | 411.6, 11.538 |
| 4 | 77.5, 10.600 | 155.0, 10.892 | 230.9, 11.125 | 314.0, 11.492 | 401.1, 11.492 |
| 5 | 81.1, 10.582 | 159.3, 10.794 | 246.1, 11.301 | 315.1, 11.474 | 393.3, 11.617 |
| 6 | 77.3, 10.642 | 168.8, 10.922 | 242.7, 11.211 | 328.5, 11.470 | 400.8, 11.590 |
| 7 | 76.4, 10.642 | 161.5, 10.881 | 236.2, 11.135 | 319.6, 11.301 | 416.4, 11.547 |
| 8 | 78.7, 10.699 | 160.9, 10.864 | 244.7, 11.197 | 312.4, 11.164 | 407.1, 11.452 |
| 9 | 78.0, 10.709 | 160.2, 10.901 | 243.1, 11.239 | 323.4, 11.167 | 405.4, 11.770 |
| 10 | 77.7, 10.605 | 162.9, 10.845 | 244.4, 11.138 | 315.8, 11.297 | 415.4, 11.718 |

Straight lines were put through the runs at 300, 600 and 875 K. They take the two coldest runs, and further ones for as long as the framework stands, no element diffuses and the relaxed frame stays within 3 meV per atom of the coldest's (below). A line's slope is Σ (T − T̄) y / Σ (T − T̄)², where T is the temperature found and Σ (T − T̄)² = 165473 K². With y = ln V, the volume's expansion is 13.169/165473 = 80 ± 6 × 10⁻⁶/K. The same for a, b and c gives 32 ± 11, 71 ± 7 and 11 ± 8 × 10⁻⁶/K. With y the enthalpy in meV, the heat capacity is 45898/165473 = 0.2774 meV/K per atom, or 3.22 ± 0.07 k. The errors are from the blocks' errors, or from the points' scatter about the line where that is larger. These are means over that range with classical nuclei, and a classical harmonic crystal has exactly 3 k.

### Whether it survives

The last frame of each run was relaxed at 0 K, cell and all. A crystal that only vibrated returns to its starting energy, one that gathered defects ends above it, and an end below it is a lower structure or distortion that this box can hold. The framework counts as standing if the order's mean over the atoms is over 0.2 and some element's is over 0.3.

| T (K) | B order | O order | Mn order | Ag order | Mean order | Relaxed energy (meV/atom) | Relaxed V (Å³/atom) | Atoms off their sites |
| --- | --- | --- | --- | --- | --- | --- | --- | --- |
| 300 | 0.98 | 0.96 | 0.99 | 0.97 | 0.97 | 0.0 | 10.548 | 0 |
| 600 | 0.94 | 0.90 | 0.99 | 0.92 | 0.92 | 0.0 | 10.546 | 0 |
| 875 | 0.85 | 0.76 | 0.97 | 0.82 | 0.80 | 2.6 | 10.735 | 8 O |
| 1150 | 0.81 | 0.72 | 0.95 | 0.74 | 0.75 | 3.9 | 10.882 | 4 B, 17 O |
| 1450 | 0.67 | 0.53 | 0.90 | 0.55 | 0.59 | 8.9 | 10.862 | 10 B, 28 O, 1 Ag |

The framework stood for 50 ps at 300, 600, 875, 1150 and 1450 K. Relaxed at 0 K, the last frame from 300 and 600 K returned to the starting structure. That from 1450 K ended 8.9 meV per atom above the starting structure, with 39 atoms more than 0.7 Å from any starting site of their element, and 875 and 1150 K gave a higher state too. Most Ag atoms were at some time over 1 Å from their first site at 1450 K, though no D was resolved. Wide swings, groups that turn or tilt, and a few hops can each do that. No element's own diffusion was resolved while the framework stood.

### Thermal motion

The atoms' paths were followed over the last 40 ps of each run.

The mean squared displacement of B, in Å²:

| Time (ps) | 300 K | 600 K | 875 K | 1150 K | 1450 K |
| --- | --- | --- | --- | --- | --- |
| 0.05 | 0.019 | 0.039 | 0.059 | 0.080 | 0.102 |
| 0.10 | 0.035 | 0.073 | 0.114 | 0.160 | 0.210 |
| 0.15 | 0.045 | 0.096 | 0.157 | 0.224 | 0.295 |
| 0.25 | 0.050 | 0.111 | 0.201 | 0.297 | 0.392 |
| 0.45 | 0.046 | 0.111 | 0.226 | 0.330 | 0.459 |
| 0.75 | 0.039 | 0.098 | 0.225 | 0.333 | 0.459 |
| 1.35 | 0.043 | 0.100 | 0.216 | 0.305 | 0.455 |
| 2.30 | 0.044 | 0.104 | 0.236 | 0.325 | 0.482 |
| 4.00 | 0.042 | 0.099 | 0.238 | 0.325 | 0.500 |
| 6.00 | 0.041 | 0.098 | 0.235 | 0.329 | 0.516 |
| 8.00 | 0.041 | 0.100 | 0.242 | 0.320 | 0.499 |
| 10.00 | 0.043 | 0.102 | 0.230 | 0.344 | 0.518 |
| 12.00 | 0.042 | 0.092 | 0.249 | 0.342 | 0.532 |
| 14.00 | 0.041 | 0.103 | 0.242 | 0.309 | 0.546 |
| 16.00 | 0.041 | 0.103 | 0.236 | 0.311 | 0.504 |

The mean squared displacement of O, in Å²:

| Time (ps) | 300 K | 600 K | 875 K | 1150 K | 1450 K |
| --- | --- | --- | --- | --- | --- |
| 0.05 | 0.036 | 0.074 | 0.110 | 0.149 | 0.191 |
| 0.10 | 0.061 | 0.129 | 0.202 | 0.282 | 0.370 |
| 0.15 | 0.070 | 0.156 | 0.260 | 0.371 | 0.490 |
| 0.25 | 0.072 | 0.164 | 0.310 | 0.463 | 0.611 |
| 0.45 | 0.067 | 0.163 | 0.348 | 0.512 | 0.693 |
| 0.75 | 0.059 | 0.148 | 0.356 | 0.526 | 0.702 |
| 1.35 | 0.063 | 0.150 | 0.354 | 0.494 | 0.695 |
| 2.30 | 0.065 | 0.154 | 0.386 | 0.520 | 0.731 |
| 4.00 | 0.063 | 0.150 | 0.386 | 0.516 | 0.757 |
| 6.00 | 0.061 | 0.147 | 0.381 | 0.533 | 0.776 |
| 8.00 | 0.063 | 0.152 | 0.386 | 0.515 | 0.738 |
| 10.00 | 0.064 | 0.153 | 0.372 | 0.539 | 0.772 |
| 12.00 | 0.063 | 0.141 | 0.395 | 0.534 | 0.781 |
| 14.00 | 0.060 | 0.155 | 0.385 | 0.505 | 0.802 |
| 16.00 | 0.063 | 0.152 | 0.373 | 0.500 | 0.769 |

The mean squared displacement of Mn, in Å²:

| Time (ps) | 300 K | 600 K | 875 K | 1150 K | 1450 K |
| --- | --- | --- | --- | --- | --- |
| 0.05 | 0.014 | 0.030 | 0.045 | 0.062 | 0.081 |
| 0.10 | 0.020 | 0.045 | 0.068 | 0.097 | 0.135 |
| 0.15 | 0.028 | 0.064 | 0.099 | 0.139 | 0.199 |
| 0.25 | 0.034 | 0.083 | 0.141 | 0.194 | 0.283 |
| 0.45 | 0.030 | 0.084 | 0.163 | 0.227 | 0.361 |
| 0.75 | 0.026 | 0.076 | 0.169 | 0.242 | 0.375 |
| 1.35 | 0.028 | 0.077 | 0.129 | 0.197 | 0.341 |
| 2.30 | 0.028 | 0.079 | 0.150 | 0.215 | 0.365 |
| 4.00 | 0.026 | 0.072 | 0.154 | 0.215 | 0.374 |
| 6.00 | 0.026 | 0.071 | 0.158 | 0.222 | 0.375 |
| 8.00 | 0.027 | 0.069 | 0.178 | 0.216 | 0.324 |
| 10.00 | 0.024 | 0.068 | 0.147 | 0.205 | 0.425 |
| 12.00 | 0.027 | 0.066 | 0.170 | 0.225 | 0.371 |
| 14.00 | 0.025 | 0.078 | 0.143 | 0.166 | 0.446 |
| 16.00 | 0.024 | 0.068 | 0.142 | 0.209 | 0.346 |

The mean squared displacement of Ag, in Å²:

| Time (ps) | 300 K | 600 K | 875 K | 1150 K | 1450 K |
| --- | --- | --- | --- | --- | --- |
| 0.05 | 0.017 | 0.033 | 0.052 | 0.069 | 0.085 |
| 0.10 | 0.058 | 0.115 | 0.180 | 0.239 | 0.295 |
| 0.15 | 0.106 | 0.212 | 0.336 | 0.453 | 0.563 |
| 0.25 | 0.173 | 0.369 | 0.608 | 0.852 | 1.095 |
| 0.45 | 0.160 | 0.424 | 0.806 | 1.231 | 1.714 |
| 0.75 | 0.098 | 0.248 | 0.605 | 1.061 | 1.674 |
| 1.35 | 0.132 | 0.317 | 0.611 | 0.947 | 1.548 |
| 2.30 | 0.132 | 0.320 | 0.623 | 1.024 | 1.586 |
| 4.00 | 0.129 | 0.300 | 0.615 | 1.014 | 1.559 |
| 6.00 | 0.123 | 0.308 | 0.603 | 0.979 | 1.659 |
| 8.00 | 0.125 | 0.279 | 0.634 | 1.092 | 1.617 |
| 10.00 | 0.115 | 0.301 | 0.624 | 1.032 | 1.608 |
| 12.00 | 0.142 | 0.280 | 0.648 | 0.944 | 1.835 |
| 14.00 | 0.130 | 0.342 | 0.605 | 0.873 | 1.872 |
| 16.00 | 0.118 | 0.298 | 0.660 | 1.011 | 1.558 |

U is the variance of an atom's position along one direction, for the atoms that kept to one site, with their mean position over each picosecond within 1 Å of it, and B = 8π²U is the thermal factor that diffraction would measure. Their errors are from the scatter among copies of one site, and from how far the run was off its temperature, and are doubled, since the copies don't move independently. The counts and the furthest move compare an atom's mean position in the last picosecond with that in the first, so they leave out vibration and fast turning. D is a sixth of the slope of the mean squared displacement, between a tenth and four tenths of the run. It is resolved if it's over three times its error, from resampling the atoms, and ten atoms went beyond 2 Å, or if it's over twice its error and five went beyond 6 Å. The element then diffuses if two went beyond 6 Å, and otherwise D is an upper limit. Short of that, it changes place if any atom went beyond 2 Å, and strays if over a quarter of its atoms didn't keep to one site. Otherwise it vibrates, off its site if half its atoms ended over 0.5 Å from any.

| T (K) | Element | Atoms | Kept one site | Median from a site (Å) | U (Å²) | B (Å²) | Over 2 Å | Over 6 Å | Furthest (Å) | D (cm²/s) | Verdict |
| --- | --- | --- | --- | --- | --- | --- | --- | --- | --- | --- | --- |
| 300 | B | 96 | 96 | 0.03 | 0.0069 ± 0.0002 | 0.55 ± 0.02 | 0 | 0 | 0.1 | not resolved | vibrates |
| 300 | O | 168 | 168 | 0.03 | 0.0104 ± 0.0003 | 0.82 ± 0.03 | 0 | 0 | 0.1 | not resolved | vibrates |
| 300 | Mn | 8 | 8 | 0.02 | 0.0045 ± 0.0002 | 0.36 ± 0.02 | 0 | 0 | 0.0 | not resolved | vibrates |
| 300 | Ag | 16 | 16 | 0.04 | 0.0203 ± 0.0011 | 1.60 ± 0.08 | 0 | 0 | 0.1 | not resolved | vibrates |
| 600 | B | 96 | 96 | 0.08 | 0.0162 ± 0.0002 | 1.28 ± 0.02 | 0 | 0 | 0.2 | not resolved | vibrates |
| 600 | O | 168 | 168 | 0.09 | 0.0246 ± 0.0003 | 1.94 ± 0.02 | 0 | 0 | 0.3 | not resolved | vibrates |
| 600 | Mn | 8 | 8 | 0.06 | 0.0120 ± 0.0003 | 0.95 ± 0.02 | 0 | 0 | 0.1 | not resolved | vibrates |
| 600 | Ag | 16 | 16 | 0.11 | 0.0503 ± 0.0031 | 3.97 ± 0.24 | 0 | 0 | 0.3 | not resolved | vibrates |
| 875 | B | 96 | 95 | 0.14 | 0.0387 ± 0.0007 | 3.06 ± 0.05 | 0 | 0 | 0.7 | not resolved | vibrates |
| 875 | O | 168 | 132 | 0.18 | 0.0487 ± 0.0009 | 3.84 ± 0.07 | 0 | 0 | 1.0 | not resolved | vibrates |
| 875 | Mn | 8 | 8 | 0.11 | 0.0245 ± 0.0011 | 1.93 ± 0.08 | 0 | 0 | 0.2 | not resolved | vibrates |
| 875 | Ag | 16 | 15 | 0.23 | 0.1020 ± 0.0044 | 8.05 ± 0.35 | 0 | 0 | 0.3 | not resolved | vibrates |
| 1150 | B | 96 | 93 | 0.19 | 0.0528 ± 0.0006 | 4.17 ± 0.05 | 0 | 0 | 0.6 | not resolved | vibrates |
| 1150 | O | 168 | 128 | 0.22 | 0.0692 ± 0.0008 | 5.46 ± 0.06 | 0 | 0 | 1.4 | not resolved | vibrates |
| 1150 | Mn | 8 | 8 | 0.20 | 0.0357 ± 0.0029 | 2.82 ± 0.23 | 0 | 0 | 0.3 | not resolved | vibrates |
| 1150 | Ag | 16 | 8 | 0.35 | 0.1559 ± 0.0083 | 12.31 ± 0.65 | 0 | 0 | 0.9 | not resolved | strays |
| 1450 | B | 96 | 73 | 0.42 | 0.0768 ± 0.0025 | 6.06 ± 0.20 | 0 | 0 | 1.3 | not resolved | vibrates |
| 1450 | O | 168 | 88 | 0.43 | 0.1034 ± 0.0031 | 8.17 ± 0.25 | 0 | 0 | 1.3 | not resolved | strays |
| 1450 | Mn | 8 | 8 | 0.46 | 0.0612 ± 0.0055 | 4.83 ± 0.43 | 0 | 0 | 0.6 | not resolved | vibrates |
| 1450 | Ag | 16 | 1 | 0.79 | none | none | 0 | 0 | 0.9 | not resolved | strays |

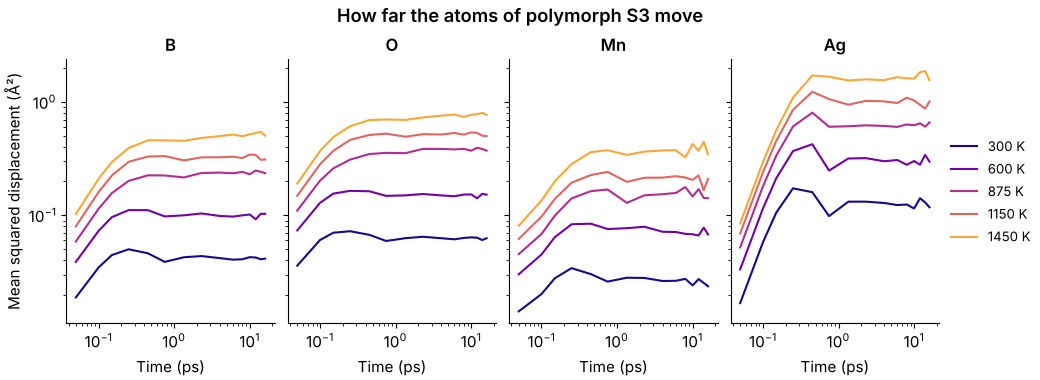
Each element's mean squared displacement against time in polymorph S3, with no defects put in. A level line is bounded motion, such as vibration or a group's turning, and one that keeps rising is hopping, diffusion or the sliding of layers or chains.

### Radial distributions

g(r) is the density of one element's atoms at a distance r from another's, over their mean density. It was gathered in the mean cell in steps of 0.05 Å, and is printed in steps of 0.1 Å from the first that isn't empty.

At 300 K:

| r (Å) | B–B | B–O | B–Mn | B–Ag | O–O | O–Mn | O–Ag | Mn–Mn | Mn–Ag | Ag–Ag |
| --- | --- | --- | --- | --- | --- | --- | --- | --- | --- | --- |
| 1.25 | 0 | 0.21 | 0 | 0 | 0 | 0 | 0 | 0 | 0 | 0 |
| 1.35 | 0 | 15.16 | 0 | 0 | 0 | 0 | 0 | 0 | 0 | 0 |
| 1.45 | 0 | 7.08 | 0 | 0 | 0 | 0 | 0 | 0 | 0 | 0 |
| 1.55 | 0 | 1.43 | 0 | 0 | 0 | 0 | 0 | 0 | 0 | 0 |
| 1.65 | 0 | 0.27 | 0 | 0 | 0 | 0 | 0 | 0 | 0 | 0 |
| 1.75 | 0 | 0.03 | 0 | 0 | 0 | 2.41 | 0 | 0 | 0 | 0 |
| 1.85 | 0 | 0.01 | 0 | 0 | 0 | 10.03 | 0 | 0 | 0 | 0 |
| 1.95 | 0 | 0 | 0 | 0 | 0 | 10.17 | 0 | 0 | 0 | 0 |
| 2.05 | 0 | 0 | 0 | 0 | 0 | 1.58 | 0.01 | 0 | 0 | 0 |
| 2.15 | 0 | 0 | 0 | 0 | 0.07 | 0.03 | 0.55 | 0 | 0 | 0 |
| 2.25 | 0.02 | 0 | 0 | 0 | 1.16 | 0 | 1.71 | 0 | 0 | 0 |
| 2.35 | 1.55 | 0 | 0.01 | 0 | 5.89 | 0 | 2.62 | 0 | 0 | 0 |
| 2.45 | 4.52 | 0.01 | 0.78 | 0 | 3.54 | 0 | 2.46 | 0 | 0 | 0 |
| 2.55 | 2.93 | 0.03 | 2.75 | 0 | 0.94 | 0 | 1.68 | 0 | 0 | 0 |
| 2.65 | 2.04 | 0.22 | 0.47 | 0 | 0.65 | 0 | 0.91 | 0 | 0 | 0 |
| 2.75 | 0.54 | 0.75 | 2.58 | 0.04 | 0.51 | 0 | 0.67 | 0 | 0 | 0 |
| 2.85 | 0.32 | 1.17 | 7.42 | 0.33 | 0.62 | 0 | 0.79 | 0 | 0 | 0 |
| 2.95 | 0.06 | 1.11 | 8.44 | 1.56 | 0.73 | 0.07 | 1.10 | 0 | 0 | 0 |
| 3.05 | 0.05 | 0.91 | 2.48 | 3.45 | 0.76 | 0.89 | 1.25 | 0 | 0 | 0 |
| 3.15 | 0.18 | 0.88 | 0.12 | 3.77 | 0.69 | 2.80 | 1.16 | 0 | 0 | 0 |
| 3.25 | 0.30 | 0.92 | 0 | 2.84 | 0.62 | 2.49 | 0.92 | 0 | 0.11 | 0 |
| 3.35 | 0.47 | 1.00 | 0 | 2.31 | 0.64 | 1.43 | 0.99 | 0 | 1.18 | 0 |
| 3.45 | 0.59 | 1.15 | 0 | 2.22 | 0.72 | 0.53 | 0.95 | 0 | 3.51 | 0 |
| 3.55 | 0.51 | 1.78 | 0 | 1.84 | 0.76 | 0.12 | 1.13 | 0 | 5.26 | 0 |
| 3.65 | 0.52 | 2.17 | 0 | 1.56 | 0.85 | 0.05 | 1.05 | 0 | 3.92 | 0 |
| 3.75 | 0.95 | 1.42 | 0.06 | 1.09 | 0.88 | 0.52 | 0.86 | 0 | 3.86 | 0 |
| 3.85 | 1.22 | 0.92 | 0.32 | 0.91 | 0.76 | 0.46 | 0.87 | 0 | 2.86 | 0 |
| 3.95 | 1.42 | 0.79 | 0.54 | 0.82 | 0.75 | 0.39 | 0.90 | 0 | 1.57 | 0 |
| 4.05 | 1.20 | 0.81 | 0.65 | 0.80 | 0.97 | 1.90 | 0.96 | 0 | 0.40 | 0 |
| 4.15 | 1.09 | 0.86 | 0.88 | 0.85 | 1.26 | 2.48 | 1.24 | 0 | 0.13 | 0.02 |
| 4.25 | 1.21 | 0.90 | 0.52 | 0.85 | 1.33 | 2.07 | 1.41 | 0 | 0.02 | 0 |
| 4.35 | 1.31 | 0.88 | 0.09 | 0.89 | 1.41 | 1.13 | 1.62 | 0 | 0 | 0.06 |
| 4.45 | 1.32 | 0.93 | 0.09 | 0.95 | 1.36 | 0.50 | 1.77 | 0 | 0 | 0.31 |
| 4.55 | 1.38 | 0.95 | 0.71 | 0.86 | 1.45 | 0.58 | 1.72 | 0 | 0 | 0.37 |
| 4.65 | 1.45 | 0.97 | 1.14 | 0.76 | 1.36 | 0.68 | 1.50 | 0 | 0 | 1.02 |
| 4.75 | 1.67 | 1.01 | 1.29 | 0.81 | 1.09 | 0.75 | 1.23 | 0 | 0 | 1.05 |
| 4.85 | 1.58 | 1.02 | 1.68 | 1.03 | 0.87 | 0.89 | 0.89 | 0 | 0 | 1.59 |
| 4.95 | 1.26 | 1.02 | 1.49 | 1.24 | 0.80 | 1.14 | 0.66 | 0 | 0 | 2.08 |
| 5.05 | 0.86 | 1.02 | 1.91 | 1.27 | 0.84 | 0.98 | 0.56 | 0 | 0.07 | 2.43 |
| 5.15 | 0.60 | 1.01 | 2.34 | 1.16 | 0.87 | 0.71 | 0.49 | 0 | 0.31 | 2.74 |
| 5.25 | 0.50 | 1.06 | 1.10 | 1.05 | 0.89 | 0.52 | 0.50 | 0 | 0.92 | 2.17 |
| 5.35 | 0.60 | 1.11 | 0.89 | 1.07 | 0.89 | 0.55 | 0.52 | 0 | 2.13 | 1.69 |
| 5.45 | 0.61 | 1.06 | 1.18 | 1.15 | 0.87 | 0.52 | 0.65 | 0 | 2.41 | 1.18 |
| 5.55 | 0.70 | 1.07 | 0.73 | 1.14 | 0.90 | 0.37 | 0.84 | 0 | 2.21 | 0.71 |
| 5.65 | 0.98 | 1.15 | 0.67 | 1.08 | 0.97 | 0.58 | 1.11 | 0 | 1.34 | 0.43 |
| 5.75 | 1.19 | 1.12 | 0.72 | 0.94 | 1.01 | 0.84 | 1.27 | 0 | 0.69 | 0.54 |
| 5.85 | 1.22 | 1.06 | 0.77 | 0.82 | 0.98 | 1.22 | 1.24 | 0 | 0.85 | 1.06 |
| 5.95 | 1.19 | 1.02 | 0.73 | 0.61 | 0.98 | 1.22 | 1.13 | 0 | 1.82 | 1.18 |

At 600 K:

| r (Å) | B–B | B–O | B–Mn | B–Ag | O–O | O–Mn | O–Ag | Mn–Mn | Mn–Ag | Ag–Ag |
| --- | --- | --- | --- | --- | --- | --- | --- | --- | --- | --- |
| 1.25 | 0 | 0.91 | 0 | 0 | 0 | 0 | 0 | 0 | 0 | 0 |
| 1.35 | 0 | 13.73 | 0 | 0 | 0 | 0 | 0 | 0 | 0 | 0 |
| 1.45 | 0 | 7.80 | 0 | 0 | 0 | 0 | 0 | 0 | 0 | 0 |
| 1.55 | 0 | 1.70 | 0 | 0 | 0 | 0 | 0 | 0 | 0 | 0 |
| 1.65 | 0 | 0.36 | 0 | 0 | 0 | 0.08 | 0 | 0 | 0 | 0 |
| 1.75 | 0 | 0.07 | 0 | 0 | 0 | 3.09 | 0 | 0 | 0 | 0 |
| 1.85 | 0 | 0.01 | 0 | 0 | 0 | 9.54 | 0 | 0 | 0 | 0 |
| 1.95 | 0 | 0 | 0 | 0 | 0 | 8.70 | 0.01 | 0 | 0 | 0 |
| 2.05 | 0 | 0 | 0 | 0 | 0.01 | 2.81 | 0.10 | 0 | 0 | 0 |
| 2.15 | 0 | 0 | 0 | 0 | 0.14 | 0.33 | 0.68 | 0 | 0 | 0 |
| 2.25 | 0.13 | 0 | 0 | 0 | 1.64 | 0.04 | 1.93 | 0 | 0 | 0 |
| 2.35 | 1.70 | 0.01 | 0.02 | 0 | 5.02 | 0 | 2.24 | 0 | 0 | 0 |
| 2.45 | 3.86 | 0.01 | 0.92 | 0 | 3.70 | 0 | 2.03 | 0 | 0 | 0 |
| 2.55 | 3.24 | 0.06 | 2.15 | 0 | 1.23 | 0 | 1.62 | 0 | 0 | 0 |
| 2.65 | 2.00 | 0.24 | 1.15 | 0.01 | 0.70 | 0 | 1.11 | 0 | 0 | 0 |
| 2.75 | 0.77 | 0.70 | 2.90 | 0.25 | 0.60 | 0 | 1.07 | 0 | 0 | 0 |
| 2.85 | 0.31 | 1.03 | 6.79 | 0.81 | 0.56 | 0.03 | 1.00 | 0 | 0 | 0 |
| 2.95 | 0.12 | 1.04 | 7.59 | 1.97 | 0.64 | 0.27 | 1.06 | 0 | 0 | 0 |
| 3.05 | 0.08 | 0.98 | 3.24 | 2.72 | 0.62 | 1.08 | 1.09 | 0 | 0 | 0 |
| 3.15 | 0.15 | 0.85 | 0.59 | 3.31 | 0.61 | 2.32 | 1.13 | 0 | 0.08 | 0 |
| 3.25 | 0.27 | 0.86 | 0.07 | 2.54 | 0.63 | 2.34 | 0.96 | 0 | 0.59 | 0 |
| 3.35 | 0.37 | 1.01 | 0 | 2.30 | 0.63 | 1.41 | 1.02 | 0 | 1.90 | 0 |
| 3.45 | 0.51 | 1.20 | 0 | 2.10 | 0.69 | 0.66 | 0.92 | 0 | 2.69 | 0 |
| 3.55 | 0.53 | 1.74 | 0 | 1.74 | 0.69 | 0.30 | 0.97 | 0 | 4.88 | 0 |
| 3.65 | 0.64 | 1.98 | 0.01 | 1.51 | 0.78 | 0.18 | 0.95 | 0 | 3.89 | 0 |
| 3.75 | 0.81 | 1.44 | 0.05 | 1.30 | 0.85 | 0.39 | 0.88 | 0 | 3.41 | 0.03 |
| 3.85 | 1.05 | 0.99 | 0.16 | 1.04 | 0.85 | 0.52 | 0.80 | 0 | 2.68 | 0 |
| 3.95 | 1.18 | 0.85 | 0.35 | 1.03 | 0.89 | 0.70 | 0.95 | 0 | 1.57 | 0.05 |
| 4.05 | 1.18 | 0.80 | 0.63 | 0.90 | 1.05 | 1.70 | 1.01 | 0 | 0.76 | 0.02 |
| 4.15 | 1.15 | 0.83 | 0.81 | 0.92 | 1.21 | 2.20 | 1.16 | 0 | 0.34 | 0.09 |
| 4.25 | 1.22 | 0.87 | 0.68 | 0.93 | 1.30 | 1.83 | 1.40 | 0 | 0.24 | 0.20 |
| 4.35 | 1.40 | 0.89 | 0.30 | 0.89 | 1.36 | 1.27 | 1.62 | 0 | 0.10 | 0.35 |
| 4.45 | 1.44 | 0.95 | 0.27 | 0.84 | 1.37 | 0.69 | 1.70 | 0 | 0.02 | 0.59 |
| 4.55 | 1.39 | 0.98 | 0.64 | 0.85 | 1.47 | 0.54 | 1.68 | 0 | 0.02 | 0.62 |
| 4.65 | 1.41 | 1.01 | 0.95 | 0.80 | 1.36 | 0.60 | 1.49 | 0 | 0.02 | 1.01 |
| 4.75 | 1.64 | 1.06 | 1.30 | 0.81 | 1.17 | 0.69 | 1.27 | 0 | 0.02 | 1.24 |
| 4.85 | 1.68 | 1.03 | 1.22 | 1.01 | 0.95 | 0.81 | 1.07 | 0 | 0 | 1.22 |
| 4.95 | 1.31 | 1.02 | 1.35 | 1.14 | 0.86 | 0.89 | 0.81 | 0 | 0.09 | 1.70 |
| 5.05 | 0.93 | 1.01 | 1.68 | 1.20 | 0.83 | 0.88 | 0.66 | 0 | 0.12 | 1.66 |
| 5.15 | 0.67 | 1.00 | 2.06 | 1.14 | 0.86 | 0.86 | 0.55 | 0 | 0.57 | 1.69 |
| 5.25 | 0.60 | 1.03 | 1.61 | 1.08 | 0.84 | 0.83 | 0.60 | 0 | 1.26 | 1.54 |
| 5.35 | 0.62 | 1.11 | 1.24 | 1.05 | 0.85 | 0.73 | 0.58 | 0 | 1.79 | 1.13 |
| 5.45 | 0.65 | 1.12 | 1.07 | 1.07 | 0.84 | 0.59 | 0.63 | 0 | 2.10 | 1.49 |
| 5.55 | 0.82 | 1.12 | 0.85 | 1.09 | 0.89 | 0.57 | 0.77 | 0 | 1.91 | 1.11 |
| 5.65 | 0.95 | 1.11 | 0.76 | 1.08 | 0.91 | 0.55 | 0.89 | 0 | 1.32 | 1.19 |
| 5.75 | 1.05 | 1.14 | 0.67 | 1.00 | 0.95 | 0.67 | 1.01 | 0 | 1.04 | 1.01 |
| 5.85 | 1.08 | 1.09 | 0.70 | 0.94 | 0.99 | 0.86 | 1.08 | 0 | 1.49 | 1.29 |
| 5.95 | 1.09 | 1.03 | 0.66 | 0.79 | 1.00 | 1.14 | 1.14 | 0 | 1.91 | 1.22 |

At 875 K:

| r (Å) | B–B | B–O | B–Mn | B–Ag | O–O | O–Mn | O–Ag | Mn–Mn | Mn–Ag | Ag–Ag |
| --- | --- | --- | --- | --- | --- | --- | --- | --- | --- | --- |
| 1.25 | 0 | 1.50 | 0 | 0 | 0 | 0 | 0 | 0 | 0 | 0 |
| 1.35 | 0 | 13.18 | 0 | 0 | 0 | 0 | 0 | 0 | 0 | 0 |
| 1.45 | 0 | 8.02 | 0 | 0 | 0 | 0 | 0 | 0 | 0 | 0 |
| 1.55 | 0 | 1.81 | 0 | 0 | 0 | 0 | 0 | 0 | 0 | 0 |
| 1.65 | 0 | 0.39 | 0 | 0 | 0 | 0.09 | 0 | 0 | 0 | 0 |
| 1.75 | 0 | 0.11 | 0 | 0 | 0 | 3.72 | 0 | 0 | 0 | 0 |
| 1.85 | 0 | 0.04 | 0 | 0 | 0 | 8.97 | 0 | 0 | 0 | 0 |
| 1.95 | 0 | 0.02 | 0 | 0 | 0 | 7.82 | 0 | 0 | 0 | 0 |
| 2.05 | 0 | 0.01 | 0 | 0 | 0.01 | 3.36 | 0.25 | 0 | 0 | 0 |
| 2.15 | 0.02 | 0.01 | 0 | 0 | 0.23 | 0.81 | 0.92 | 0 | 0 | 0 |
| 2.25 | 0.33 | 0.01 | 0 | 0 | 1.90 | 0.16 | 1.62 | 0 | 0 | 0 |
| 2.35 | 1.70 | 0.01 | 0.07 | 0 | 4.57 | 0.07 | 2.03 | 0 | 0 | 0 |
| 2.45 | 3.57 | 0.04 | 0.89 | 0 | 3.66 | 0.01 | 2.02 | 0 | 0 | 0 |
| 2.55 | 3.24 | 0.08 | 1.51 | 0.02 | 1.52 | 0 | 1.62 | 0 | 0 | 0 |
| 2.65 | 2.12 | 0.30 | 1.50 | 0.16 | 0.77 | 0 | 1.26 | 0 | 0 | 0 |
| 2.75 | 0.88 | 0.63 | 3.31 | 0.49 | 0.61 | 0.02 | 1.33 | 0 | 0 | 0 |
| 2.85 | 0.32 | 0.90 | 6.77 | 1.15 | 0.55 | 0.08 | 1.06 | 0 | 0 | 0 |
| 2.95 | 0.15 | 0.92 | 6.20 | 2.06 | 0.55 | 0.42 | 1.15 | 0 | 0.05 | 0 |
| 3.05 | 0.11 | 0.88 | 3.56 | 2.51 | 0.53 | 1.09 | 1.08 | 0 | 0.34 | 0 |
| 3.15 | 0.13 | 0.91 | 1.48 | 2.56 | 0.51 | 1.88 | 1.01 | 0 | 0.40 | 0 |
| 3.25 | 0.24 | 0.94 | 0.40 | 2.27 | 0.56 | 1.91 | 0.97 | 0 | 1.36 | 0 |
| 3.35 | 0.30 | 1.05 | 0.08 | 2.26 | 0.57 | 1.49 | 0.96 | 0 | 2.73 | 0 |
| 3.45 | 0.45 | 1.26 | 0 | 1.92 | 0.63 | 0.83 | 0.92 | 0 | 3.19 | 0.03 |
| 3.55 | 0.51 | 1.63 | 0 | 1.64 | 0.68 | 0.43 | 0.98 | 0 | 3.45 | 0.03 |
| 3.65 | 0.67 | 1.80 | 0.01 | 1.45 | 0.78 | 0.36 | 0.86 | 0 | 3.18 | 0 |
| 3.75 | 0.72 | 1.41 | 0.02 | 1.35 | 0.87 | 0.45 | 0.90 | 0 | 2.87 | 0.08 |
| 3.85 | 0.91 | 0.98 | 0.06 | 1.18 | 0.91 | 0.59 | 0.83 | 0 | 2.27 | 0.05 |
| 3.95 | 0.97 | 0.89 | 0.19 | 1.11 | 0.97 | 1.05 | 0.89 | 0 | 1.33 | 0.18 |
| 4.05 | 1.10 | 0.84 | 0.44 | 1.11 | 1.12 | 1.59 | 0.99 | 0 | 0.95 | 0.15 |
| 4.15 | 1.26 | 0.82 | 0.59 | 1.06 | 1.22 | 1.93 | 1.10 | 0 | 0.76 | 0.23 |
| 4.25 | 1.33 | 0.89 | 0.57 | 1.04 | 1.27 | 1.52 | 1.30 | 0 | 0.38 | 0.33 |
| 4.35 | 1.41 | 0.92 | 0.45 | 0.97 | 1.32 | 1.05 | 1.55 | 0 | 0.25 | 0.46 |
| 4.45 | 1.44 | 0.95 | 0.51 | 0.95 | 1.38 | 0.72 | 1.54 | 0 | 0.06 | 0.50 |
| 4.55 | 1.43 | 1.00 | 0.75 | 0.88 | 1.42 | 0.55 | 1.56 | 0 | 0.16 | 0.67 |
| 4.65 | 1.43 | 1.02 | 0.91 | 0.72 | 1.38 | 0.52 | 1.52 | 0 | 0.13 | 0.96 |
| 4.75 | 1.53 | 1.05 | 1.10 | 0.84 | 1.19 | 0.60 | 1.36 | 0 | 0.12 | 1.02 |
| 4.85 | 1.60 | 1.10 | 1.07 | 0.86 | 1.00 | 0.73 | 1.16 | 0 | 0.12 | 1.12 |
| 4.95 | 1.38 | 1.05 | 1.08 | 1.04 | 0.90 | 0.80 | 0.98 | 0 | 0.16 | 1.32 |
| 5.05 | 1.05 | 1.03 | 1.33 | 1.18 | 0.86 | 0.90 | 0.89 | 0 | 0.44 | 1.38 |
| 5.15 | 0.83 | 1.03 | 1.72 | 1.09 | 0.84 | 0.89 | 0.76 | 0 | 0.87 | 1.25 |
| 5.25 | 0.73 | 1.04 | 1.68 | 1.19 | 0.86 | 0.87 | 0.70 | 0 | 1.29 | 1.16 |
| 5.35 | 0.73 | 1.08 | 1.48 | 1.15 | 0.84 | 0.92 | 0.67 | 0 | 1.46 | 1.07 |
| 5.45 | 0.77 | 1.10 | 1.40 | 1.16 | 0.83 | 0.81 | 0.67 | 0 | 1.64 | 1.26 |
| 5.55 | 0.83 | 1.11 | 1.09 | 1.15 | 0.85 | 0.74 | 0.73 | 0 | 1.65 | 1.08 |
| 5.65 | 0.91 | 1.11 | 0.94 | 1.09 | 0.89 | 0.67 | 0.78 | 0 | 1.36 | 1.10 |
| 5.75 | 0.98 | 1.12 | 0.82 | 1.00 | 0.93 | 0.65 | 0.89 | 0 | 1.37 | 1.35 |
| 5.85 | 0.96 | 1.10 | 0.77 | 0.96 | 0.98 | 0.76 | 0.92 | 0 | 1.65 | 1.30 |
| 5.95 | 0.94 | 1.02 | 0.76 | 0.92 | 1.02 | 0.93 | 1.03 | 0 | 1.76 | 0.96 |

At 1150 K:

| r (Å) | B–B | B–O | B–Mn | B–Ag | O–O | O–Mn | O–Ag | Mn–Mn | Mn–Ag | Ag–Ag |
| --- | --- | --- | --- | --- | --- | --- | --- | --- | --- | --- |
| 1.15 | 0 | 0.01 | 0 | 0 | 0 | 0 | 0 | 0 | 0 | 0 |
| 1.25 | 0 | 1.89 | 0 | 0 | 0 | 0 | 0 | 0 | 0 | 0 |
| 1.35 | 0 | 12.71 | 0 | 0 | 0 | 0 | 0 | 0 | 0 | 0 |
| 1.45 | 0 | 8.07 | 0 | 0 | 0 | 0 | 0 | 0 | 0 | 0 |
| 1.55 | 0 | 1.98 | 0 | 0 | 0 | 0.02 | 0 | 0 | 0 | 0 |
| 1.65 | 0 | 0.48 | 0 | 0 | 0 | 0.33 | 0 | 0 | 0 | 0 |
| 1.75 | 0 | 0.12 | 0 | 0 | 0 | 3.53 | 0 | 0 | 0 | 0 |
| 1.85 | 0 | 0.05 | 0 | 0 | 0 | 8.69 | 0 | 0 | 0 | 0 |
| 1.95 | 0 | 0.03 | 0 | 0 | 0 | 6.87 | 0.03 | 0 | 0 | 0 |
| 2.05 | 0 | 0.02 | 0 | 0 | 0.03 | 3.59 | 0.35 | 0 | 0 | 0 |
| 2.15 | 0.06 | 0.02 | 0 | 0 | 0.36 | 1.40 | 0.99 | 0 | 0 | 0 |
| 2.25 | 0.44 | 0.02 | 0.01 | 0 | 2.02 | 0.51 | 1.64 | 0 | 0 | 0 |
| 2.35 | 1.88 | 0.02 | 0.10 | 0.01 | 4.09 | 0.11 | 1.81 | 0 | 0 | 0 |
| 2.45 | 3.13 | 0.05 | 0.63 | 0.01 | 3.55 | 0.05 | 1.74 | 0 | 0 | 0 |
| 2.55 | 3.26 | 0.13 | 1.12 | 0.10 | 1.75 | 0.04 | 1.66 | 0 | 0 | 0.06 |
| 2.65 | 2.13 | 0.31 | 1.65 | 0.28 | 0.87 | 0.01 | 1.46 | 0 | 0 | 0 |
| 2.75 | 0.99 | 0.59 | 3.64 | 0.77 | 0.65 | 0.02 | 1.27 | 0 | 0.05 | 0.05 |
| 2.85 | 0.35 | 0.80 | 5.89 | 1.18 | 0.59 | 0.12 | 1.15 | 0 | 0 | 0 |
| 2.95 | 0.13 | 0.88 | 5.79 | 2.02 | 0.52 | 0.38 | 1.17 | 0 | 0.32 | 0 |
| 3.05 | 0.13 | 0.89 | 3.88 | 2.18 | 0.50 | 1.09 | 1.05 | 0 | 0.70 | 0 |
| 3.15 | 0.16 | 0.88 | 1.79 | 2.47 | 0.52 | 1.55 | 1.05 | 0 | 0.65 | 0.04 |
| 3.25 | 0.20 | 0.95 | 0.86 | 2.26 | 0.52 | 1.75 | 0.92 | 0 | 1.53 | 0.08 |
| 3.35 | 0.29 | 1.06 | 0.29 | 2.11 | 0.55 | 1.41 | 0.90 | 0 | 2.20 | 0.04 |
| 3.45 | 0.46 | 1.31 | 0.09 | 1.76 | 0.60 | 0.92 | 0.93 | 0 | 3.14 | 0 |
| 3.55 | 0.59 | 1.62 | 0.03 | 1.52 | 0.68 | 0.63 | 0.88 | 0 | 3.51 | 0.07 |
| 3.65 | 0.64 | 1.71 | 0.04 | 1.46 | 0.73 | 0.46 | 0.87 | 0 | 2.35 | 0.12 |
| 3.75 | 0.78 | 1.38 | 0.05 | 1.29 | 0.86 | 0.54 | 0.89 | 0 | 2.78 | 0.06 |
| 3.85 | 0.85 | 1.03 | 0.05 | 1.25 | 0.93 | 0.65 | 0.88 | 0 | 1.84 | 0.14 |
| 3.95 | 0.93 | 0.87 | 0.23 | 1.10 | 1.03 | 1.05 | 0.94 | 0 | 1.64 | 0.26 |
| 4.05 | 1.06 | 0.83 | 0.37 | 1.07 | 1.09 | 1.55 | 1.05 | 0 | 0.92 | 0.50 |
| 4.15 | 1.17 | 0.86 | 0.50 | 1.04 | 1.20 | 1.74 | 1.18 | 0 | 0.83 | 0.47 |
| 4.25 | 1.34 | 0.88 | 0.56 | 1.07 | 1.27 | 1.44 | 1.32 | 0 | 0.43 | 0.36 |
| 4.35 | 1.35 | 0.91 | 0.46 | 0.98 | 1.33 | 1.00 | 1.41 | 0 | 0.36 | 0.62 |
| 4.45 | 1.44 | 0.96 | 0.58 | 0.93 | 1.37 | 0.71 | 1.50 | 0 | 0.29 | 0.66 |
| 4.55 | 1.38 | 0.96 | 0.69 | 0.88 | 1.41 | 0.58 | 1.46 | 0 | 0.22 | 0.43 |
| 4.65 | 1.40 | 1.05 | 0.88 | 0.83 | 1.35 | 0.56 | 1.36 | 0 | 0.24 | 0.83 |
| 4.75 | 1.58 | 1.07 | 0.95 | 0.90 | 1.21 | 0.59 | 1.31 | 0 | 0.18 | 0.72 |
| 4.85 | 1.50 | 1.07 | 0.98 | 1.00 | 1.04 | 0.72 | 1.18 | 0 | 0.21 | 0.92 |
| 4.95 | 1.35 | 1.06 | 1.01 | 1.08 | 0.94 | 0.77 | 1.05 | 0 | 0.50 | 1.01 |
| 5.05 | 1.11 | 1.05 | 1.19 | 1.15 | 0.88 | 0.82 | 0.94 | 0 | 0.60 | 1.07 |
| 5.15 | 0.90 | 1.06 | 1.30 | 1.17 | 0.86 | 0.86 | 0.86 | 0 | 0.78 | 1.12 |
| 5.25 | 0.87 | 1.05 | 1.70 | 1.23 | 0.83 | 0.92 | 0.77 | 0 | 1.19 | 1.15 |
| 5.35 | 0.76 | 1.08 | 1.62 | 1.15 | 0.83 | 0.92 | 0.80 | 0 | 1.56 | 1.31 |
| 5.45 | 0.80 | 1.09 | 1.59 | 1.17 | 0.84 | 0.95 | 0.78 | 0 | 1.26 | 0.93 |
| 5.55 | 0.85 | 1.11 | 1.21 | 1.13 | 0.83 | 0.88 | 0.82 | 0 | 1.40 | 1.11 |
| 5.65 | 0.89 | 1.11 | 1.05 | 1.08 | 0.88 | 0.73 | 0.82 | 0 | 1.40 | 1.04 |
| 5.75 | 0.96 | 1.10 | 0.89 | 1.01 | 0.91 | 0.73 | 0.85 | 0 | 1.41 | 0.97 |
| 5.85 | 0.99 | 1.07 | 0.87 | 1.01 | 0.97 | 0.81 | 0.90 | 0 | 1.74 | 1.02 |
| 5.95 | 0.92 | 1.02 | 0.91 | 0.94 | 0.98 | 0.93 | 0.97 | 0 | 1.77 | 1.16 |

At 1450 K:

| r (Å) | B–B | B–O | B–Mn | B–Ag | O–O | O–Mn | O–Ag | Mn–Mn | Mn–Ag | Ag–Ag |
| --- | --- | --- | --- | --- | --- | --- | --- | --- | --- | --- |
| 1.15 | 0 | 0.01 | 0 | 0 | 0 | 0 | 0 | 0 | 0 | 0 |
| 1.25 | 0 | 2.38 | 0 | 0 | 0 | 0 | 0 | 0 | 0 | 0 |
| 1.35 | 0 | 12.31 | 0 | 0 | 0 | 0 | 0 | 0 | 0 | 0 |
| 1.45 | 0 | 8.00 | 0 | 0 | 0 | 0 | 0 | 0 | 0 | 0 |
| 1.55 | 0 | 2.14 | 0 | 0 | 0 | 0.03 | 0 | 0 | 0 | 0 |
| 1.65 | 0 | 0.46 | 0 | 0 | 0 | 0.61 | 0 | 0 | 0 | 0 |
| 1.75 | 0 | 0.13 | 0 | 0 | 0 | 4.35 | 0 | 0 | 0 | 0 |
| 1.85 | 0 | 0.06 | 0 | 0 | 0 | 7.98 | 0 | 0 | 0 | 0 |
| 1.95 | 0 | 0.03 | 0 | 0 | 0 | 5.89 | 0.04 | 0 | 0 | 0 |
| 2.05 | 0.03 | 0.03 | 0 | 0 | 0.04 | 3.24 | 0.31 | 0 | 0 | 0 |
| 2.15 | 0.13 | 0.03 | 0 | 0 | 0.48 | 1.71 | 0.92 | 0 | 0 | 0 |
| 2.25 | 0.67 | 0.03 | 0.03 | 0.02 | 2.04 | 0.61 | 1.45 | 0 | 0 | 0 |
| 2.35 | 1.84 | 0.04 | 0.09 | 0.04 | 3.72 | 0.31 | 1.72 | 0 | 0 | 0 |
| 2.45 | 3.06 | 0.08 | 0.33 | 0.08 | 3.39 | 0.21 | 1.78 | 0 | 0 | 0 |
| 2.55 | 3.02 | 0.17 | 0.86 | 0.16 | 1.82 | 0.09 | 1.60 | 0 | 0 | 0 |
| 2.65 | 2.11 | 0.35 | 1.54 | 0.45 | 0.98 | 0.11 | 1.44 | 0 | 0 | 0 |
| 2.75 | 1.02 | 0.58 | 3.57 | 0.81 | 0.68 | 0.08 | 1.44 | 0 | 0.06 | 0 |
| 2.85 | 0.36 | 0.73 | 5.22 | 1.30 | 0.61 | 0.14 | 1.23 | 0 | 0.10 | 0.10 |
| 2.95 | 0.16 | 0.85 | 5.00 | 1.72 | 0.57 | 0.45 | 1.19 | 0 | 0.52 | 0 |
| 3.05 | 0.16 | 0.85 | 3.43 | 2.15 | 0.55 | 0.81 | 1.10 | 0 | 1.15 | 0.04 |
| 3.15 | 0.19 | 0.94 | 1.93 | 2.19 | 0.55 | 1.23 | 1.01 | 0 | 1.58 | 0.12 |
| 3.25 | 0.24 | 0.98 | 1.28 | 2.24 | 0.56 | 1.41 | 0.96 | 0 | 2.24 | 0.04 |
| 3.35 | 0.36 | 1.15 | 0.63 | 1.80 | 0.61 | 1.31 | 0.97 | 0 | 2.88 | 0.15 |
| 3.45 | 0.49 | 1.32 | 0.46 | 1.74 | 0.62 | 0.97 | 0.84 | 0 | 2.68 | 0.10 |
| 3.55 | 0.58 | 1.56 | 0.25 | 1.67 | 0.68 | 0.66 | 0.79 | 0 | 2.61 | 0.29 |
| 3.65 | 0.65 | 1.65 | 0.22 | 1.37 | 0.77 | 0.61 | 0.89 | 0 | 2.40 | 0.15 |
| 3.75 | 0.77 | 1.36 | 0.21 | 1.28 | 0.85 | 0.64 | 0.94 | 0 | 2.15 | 0.26 |
| 3.85 | 0.88 | 1.08 | 0.20 | 1.33 | 0.92 | 0.82 | 0.85 | 0 | 2.04 | 0.25 |
| 3.95 | 0.95 | 0.92 | 0.24 | 1.11 | 0.99 | 1.19 | 1.06 | 0 | 1.46 | 0.24 |
| 4.05 | 1.10 | 0.87 | 0.29 | 1.20 | 1.05 | 1.66 | 1.09 | 0 | 0.96 | 0.51 |
| 4.15 | 1.16 | 0.86 | 0.42 | 1.04 | 1.15 | 1.53 | 1.20 | 0 | 0.80 | 0.31 |
| 4.25 | 1.21 | 0.87 | 0.41 | 1.02 | 1.24 | 1.20 | 1.29 | 0 | 0.44 | 0.30 |
| 4.35 | 1.35 | 0.90 | 0.56 | 0.93 | 1.26 | 0.94 | 1.37 | 0 | 0.24 | 0.44 |
| 4.45 | 1.36 | 0.91 | 0.54 | 0.88 | 1.33 | 0.81 | 1.43 | 0 | 0.38 | 0.46 |
| 4.55 | 1.37 | 0.96 | 0.65 | 0.99 | 1.35 | 0.68 | 1.33 | 0 | 0.22 | 0.66 |
| 4.65 | 1.48 | 0.98 | 0.83 | 0.98 | 1.32 | 0.60 | 1.29 | 0 | 0.25 | 0.59 |
| 4.75 | 1.48 | 1.03 | 0.91 | 0.95 | 1.22 | 0.62 | 1.22 | 0 | 0.39 | 0.66 |
| 4.85 | 1.42 | 1.04 | 1.00 | 1.04 | 1.06 | 0.71 | 1.16 | 0 | 0.35 | 0.78 |
| 4.95 | 1.30 | 1.04 | 1.01 | 1.13 | 0.99 | 0.76 | 1.11 | 0 | 0.18 | 0.83 |
| 5.05 | 1.08 | 1.05 | 1.27 | 1.12 | 0.90 | 0.74 | 1.02 | 0 | 0.52 | 0.91 |
| 5.15 | 0.98 | 1.05 | 1.39 | 1.22 | 0.91 | 0.82 | 0.97 | 0 | 0.70 | 0.87 |
| 5.25 | 0.89 | 1.08 | 1.52 | 1.22 | 0.87 | 0.90 | 0.89 | 0 | 0.92 | 0.71 |
| 5.35 | 0.82 | 1.09 | 1.62 | 1.21 | 0.85 | 0.91 | 0.86 | 0 | 1.20 | 0.97 |
| 5.45 | 0.81 | 1.09 | 1.44 | 1.16 | 0.86 | 0.90 | 0.88 | 0 | 1.23 | 1.10 |
| 5.55 | 0.86 | 1.07 | 1.27 | 1.15 | 0.84 | 0.88 | 0.87 | 0 | 1.48 | 1.04 |
| 5.65 | 0.89 | 1.10 | 1.04 | 1.08 | 0.89 | 0.86 | 0.87 | 0 | 1.50 | 1.09 |
| 5.75 | 0.89 | 1.11 | 0.97 | 1.03 | 0.89 | 0.90 | 0.89 | 0 | 1.58 | 1.05 |
| 5.85 | 0.87 | 1.07 | 1.01 | 0.96 | 0.93 | 0.91 | 0.90 | 0 | 1.59 | 1.10 |
| 5.95 | 0.92 | 1.02 | 1.02 | 0.91 | 0.98 | 0.94 | 0.94 | 0 | 1.70 | 1.21 |

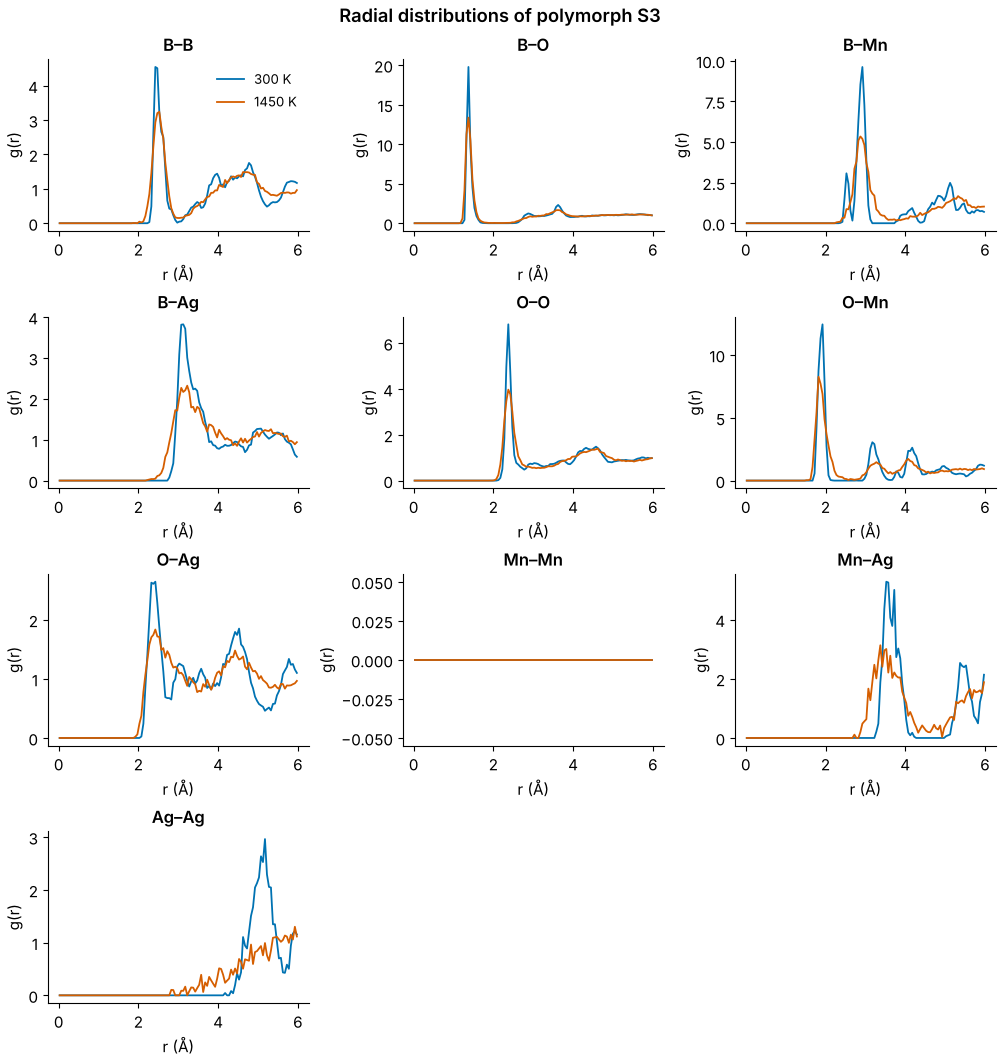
The radial distribution of each pair of elements in polymorph S3, at 300 and 1450 K.

The number of neighbours is the integral of 4πr²ρ g(r) out to the minimum after the first peak, on the finer steps. A peak under 0.8 doesn't count, and a pair is left out unless g(r), smoothed, then falls to under 1 and under 0.6 of the peak within the range gathered.

| T (K) | Pair | Peak (Å) | Height | Minimum (Å) | Of the second round the first | Of the first round the second |
| --- | --- | --- | --- | --- | --- | --- |
| 300 | B–B | 2.43 | 4.5 | 3.05 | 3.01 | 3.01 |
| 600 | B–B | 2.48 | 4.0 | 3.05 | 3.01 | 3.01 |
| 875 | B–B | 2.48 | 3.6 | 3.10 | 3.01 | 3.01 |
| 1150 | B–B | 2.53 | 3.4 | 3.05 | 2.95 | 2.95 |
| 1450 | B–B | 2.53 | 3.2 | 3.05 | 2.89 | 2.89 |
| 300 | B–O | 1.38 | 19.8 | 2.00 | 3.25 | 1.86 |
| 600 | B–O | 1.38 | 16.8 | 2.20 | 3.25 | 1.86 |
| 875 | B–O | 1.38 | 15.7 | 2.25 | 3.24 | 1.85 |
| 1150 | B–O | 1.38 | 14.6 | 2.20 | 3.23 | 1.84 |
| 1450 | B–O | 1.38 | 13.4 | 2.20 | 3.19 | 1.82 |
| 300 | B–Mn | 2.93 | 9.6 | 3.30 | 0.67 | 8.00 |
| 600 | B–Mn | 2.93 | 8.3 | 3.40 | 0.67 | 8.00 |
| 875 | B–Mn | 2.88 | 7.0 | 3.55 | 0.67 | 8.00 |
| 1150 | B–Mn | 2.93 | 6.9 | 3.60 | 0.67 | 7.99 |
| 1450 | B–Mn | 2.88 | 5.3 | 3.85 | 0.66 | 7.94 |
| 300 | B–Ag | 3.12 | 3.8 | 4.70 | 2.41 | 14.44 |
| 600 | B–Ag | 3.18 | 3.4 | 4.70 | 2.37 | 14.22 |
| 875 | B–Ag | 3.18 | 2.7 | 4.70 | 2.34 | 14.01 |
| 1150 | B–Ag | 3.12 | 2.6 | 4.65 | 2.22 | 13.31 |
| 1450 | B–Ag | 3.23 | 2.3 | 4.45 | 1.93 | 11.56 |
| 300 | O–O | 2.38 | 6.8 | 2.80 | 5.13 | 5.13 |
| 600 | O–O | 2.38 | 5.6 | 2.85 | 5.30 | 5.30 |
| 875 | O–O | 2.38 | 4.9 | 3.15 | 6.22 | 6.22 |
| 1150 | O–O | 2.38 | 4.4 | 3.05 | 5.81 | 5.81 |
| 1450 | O–O | 2.38 | 4.0 | 3.20 | 6.20 | 6.20 |
| 300 | O–Mn | 1.93 | 12.4 | 2.35 | 0.29 | 6.00 |
| 600 | O–Mn | 1.88 | 11.2 | 2.40 | 0.29 | 6.00 |
| 875 | O–Mn | 1.88 | 9.8 | 2.60 | 0.29 | 6.00 |
| 1150 | O–Mn | 1.88 | 9.4 | 2.70 | 0.29 | 6.00 |
| 1450 | O–Mn | 1.83 | 8.3 | 2.70 | 0.28 | 5.92 |
| 300 | O–Ag | 2.43 | 2.6 | 2.80 | 0.41 | 4.33 |
| 600 | O–Ag | 2.33 | 2.2 | 3.85 | 1.15 | 12.05 |
| 875 | O–Ag | 2.43 | 2.1 | 3.90 | 1.16 | 12.21 |
| 1150 | O–Ag | 2.27 | 1.8 | 3.60 | 0.91 | 9.51 |
| 1450 | O–Ag | 2.43 | 1.8 | 3.55 | 0.85 | 8.93 |
| 300 | Mn–Ag | 3.53 | 5.3 | 4.40 | 2.00 | 1.00 |
| 600 | Mn–Ag | 3.58 | 5.3 | 4.85 | 2.00 | 1.00 |
| 875 | Mn–Ag | 3.58 | 3.6 | 4.70 | 1.99 | 1.00 |
| 1150 | Mn–Ag | 3.58 | 3.8 | 4.80 | 2.00 | 1.00 |
| 1450 | Mn–Ag | 3.38 | 3.1 | 4.60 | 1.94 | 0.97 |
| 300 | Ag–Ag | 5.18 | 3.0 | 5.70 | 3.04 | 3.04 |

### Vibrational spectra

Each element's spectrum is the power of the Fourier transform of its velocities, in overlapping windows of 4 ps, with the frequencies corrected for the time step. For comparison the 864 harmonic modes of the same box were found at 0 K by finite displacements, up to 46.6 THz, and none is imaginary beyond 0.3i THz. The difference between the two is from expansion and anharmonic motion.

The spectrum of B in 1/THz, smoothed by a Gaussian of σ = 0.60 THz, up to 53.5 THz and without the empty rows:

| THz | Harmonic | 300 K | 600 K | 875 K | 1150 K | 1450 K |
| --- | --- | --- | --- | --- | --- | --- |
| 0.50 | 0.003 | 0.002 | 0.002 | 0.004 | 0.005 | 0.005 |
| 1.50 | 0.007 | 0.008 | 0.009 | 0.011 | 0.013 | 0.014 |
| 2.50 | 0.013 | 0.014 | 0.014 | 0.015 | 0.016 | 0.017 |
| 3.50 | 0.015 | 0.015 | 0.016 | 0.015 | 0.015 | 0.016 |
| 4.50 | 0.014 | 0.015 | 0.014 | 0.014 | 0.014 | 0.014 |
| 5.50 | 0.013 | 0.013 | 0.012 | 0.013 | 0.013 | 0.012 |
| 6.50 | 0.010 | 0.012 | 0.010 | 0.011 | 0.012 | 0.012 |
| 7.50 | 0.010 | 0.012 | 0.011 | 0.012 | 0.011 | 0.011 |
| 8.50 | 0.011 | 0.013 | 0.011 | 0.012 | 0.011 | 0.011 |
| 9.50 | 0.012 | 0.012 | 0.012 | 0.012 | 0.012 | 0.011 |
| 10.50 | 0.012 | 0.012 | 0.012 | 0.013 | 0.012 | 0.011 |
| 11.50 | 0.011 | 0.012 | 0.012 | 0.012 | 0.012 | 0.011 |
| 12.50 | 0.011 | 0.011 | 0.012 | 0.012 | 0.013 | 0.012 |
| 13.50 | 0.013 | 0.013 | 0.014 | 0.014 | 0.013 | 0.014 |
| 14.50 | 0.013 | 0.013 | 0.013 | 0.014 | 0.014 | 0.016 |
| 15.50 | 0.011 | 0.013 | 0.014 | 0.015 | 0.016 | 0.019 |
| 16.50 | 0.017 | 0.018 | 0.020 | 0.021 | 0.021 | 0.022 |
| 17.50 | 0.023 | 0.023 | 0.025 | 0.025 | 0.025 | 0.027 |
| 18.50 | 0.037 | 0.036 | 0.038 | 0.036 | 0.038 | 0.041 |
| 19.50 | 0.071 | 0.067 | 0.070 | 0.069 | 0.066 | 0.064 |
| 20.50 | 0.065 | 0.063 | 0.061 | 0.064 | 0.063 | 0.061 |
| 21.50 | 0.037 | 0.038 | 0.039 | 0.038 | 0.040 | 0.040 |
| 22.50 | 0.022 | 0.021 | 0.022 | 0.022 | 0.023 | 0.024 |
| 23.50 | 0.014 | 0.016 | 0.016 | 0.016 | 0.017 | 0.017 |
| 24.50 | 0.013 | 0.015 | 0.015 | 0.015 | 0.016 | 0.015 |
| 25.50 | 0.015 | 0.017 | 0.015 | 0.014 | 0.015 | 0.014 |
| 26.50 | 0.019 | 0.015 | 0.013 | 0.014 | 0.014 | 0.014 |
| 27.50 | 0.012 | 0.012 | 0.014 | 0.015 | 0.015 | 0.014 |
| 28.50 | 0.013 | 0.016 | 0.017 | 0.017 | 0.016 | 0.014 |
| 29.50 | 0.020 | 0.022 | 0.020 | 0.018 | 0.016 | 0.014 |
| 30.50 | 0.024 | 0.022 | 0.018 | 0.017 | 0.016 | 0.014 |
| 31.50 | 0.019 | 0.015 | 0.014 | 0.015 | 0.016 | 0.014 |
| 32.50 | 0.009 | 0.011 | 0.014 | 0.016 | 0.017 | 0.015 |
| 33.50 | 0.012 | 0.019 | 0.018 | 0.018 | 0.018 | 0.017 |
| 34.50 | 0.024 | 0.021 | 0.016 | 0.017 | 0.019 | 0.022 |
| 35.50 | 0.015 | 0.011 | 0.014 | 0.021 | 0.025 | 0.029 |
| 36.50 | 0.006 | 0.015 | 0.024 | 0.031 | 0.030 | 0.034 |
| 37.50 | 0.027 | 0.030 | 0.035 | 0.033 | 0.033 | 0.038 |
| 38.50 | 0.040 | 0.033 | 0.036 | 0.036 | 0.039 | 0.040 |
| 39.50 | 0.032 | 0.035 | 0.044 | 0.042 | 0.042 | 0.040 |
| 40.50 | 0.048 | 0.050 | 0.047 | 0.042 | 0.038 | 0.036 |
| 41.50 | 0.047 | 0.045 | 0.041 | 0.036 | 0.032 | 0.031 |
| 42.50 | 0.043 | 0.038 | 0.035 | 0.029 | 0.026 | 0.024 |
| 43.50 | 0.037 | 0.030 | 0.027 | 0.021 | 0.019 | 0.016 |
| 44.50 | 0.024 | 0.021 | 0.019 | 0.016 | 0.013 | 0.011 |
| 45.50 | 0.020 | 0.017 | 0.012 | 0.010 | 0.008 | 0.006 |
| 46.50 | 0.012 | 0.006 | 0.005 | 0.004 | 0.004 | 0.004 |
| 47.50 | 0.002 | 0.001 | 0.002 | 0.002 | 0.002 | 0.002 |
| 48.50 | 0.000 | 0.001 | 0.001 | 0.001 | 0.002 | 0.002 |
| 49.50 | 0.000 | 0.000 | 0.001 | 0.001 | 0.001 | 0.001 |
| 50.50 | 0.000 | 0.000 | 0.001 | 0.001 | 0.001 | 0.001 |
| 51.50 | 0.000 | 0.000 | 0.000 | 0.001 | 0.001 | 0.001 |
| 52.50 | 0.000 | 0.000 | 0.000 | 0.001 | 0.001 | 0.001 |
| 53.50 | 0.000 | 0.000 | 0.000 | 0.000 | 0.001 | 0.001 |

The spectrum of O in 1/THz, smoothed by a Gaussian of σ = 0.60 THz, up to 53.5 THz and without the empty rows:

| THz | Harmonic | 300 K | 600 K | 875 K | 1150 K | 1450 K |
| --- | --- | --- | --- | --- | --- | --- |
| 0.50 | 0.005 | 0.003 | 0.005 | 0.009 | 0.010 | 0.011 |
| 1.50 | 0.015 | 0.016 | 0.018 | 0.025 | 0.028 | 0.030 |
| 2.50 | 0.029 | 0.032 | 0.034 | 0.037 | 0.040 | 0.044 |
| 3.50 | 0.041 | 0.043 | 0.045 | 0.045 | 0.044 | 0.048 |
| 4.50 | 0.049 | 0.050 | 0.049 | 0.048 | 0.047 | 0.047 |
| 5.50 | 0.049 | 0.049 | 0.043 | 0.044 | 0.045 | 0.043 |
| 6.50 | 0.039 | 0.045 | 0.037 | 0.040 | 0.041 | 0.041 |
| 7.50 | 0.036 | 0.043 | 0.039 | 0.039 | 0.040 | 0.040 |
| 8.50 | 0.039 | 0.043 | 0.040 | 0.039 | 0.039 | 0.039 |
| 9.50 | 0.042 | 0.042 | 0.041 | 0.040 | 0.039 | 0.037 |
| 10.50 | 0.038 | 0.038 | 0.038 | 0.039 | 0.037 | 0.034 |
| 11.50 | 0.034 | 0.035 | 0.034 | 0.034 | 0.032 | 0.031 |
| 12.50 | 0.031 | 0.030 | 0.031 | 0.031 | 0.030 | 0.029 |
| 13.50 | 0.030 | 0.029 | 0.031 | 0.029 | 0.028 | 0.027 |
| 14.50 | 0.027 | 0.024 | 0.025 | 0.025 | 0.024 | 0.026 |
| 15.50 | 0.020 | 0.021 | 0.022 | 0.024 | 0.024 | 0.027 |
| 16.50 | 0.024 | 0.025 | 0.027 | 0.028 | 0.028 | 0.028 |
| 17.50 | 0.028 | 0.027 | 0.029 | 0.028 | 0.029 | 0.029 |
| 18.50 | 0.029 | 0.028 | 0.029 | 0.028 | 0.029 | 0.029 |
| 19.50 | 0.033 | 0.031 | 0.034 | 0.034 | 0.034 | 0.031 |
| 20.50 | 0.036 | 0.035 | 0.035 | 0.034 | 0.033 | 0.030 |
| 21.50 | 0.028 | 0.028 | 0.028 | 0.025 | 0.025 | 0.025 |
| 22.50 | 0.020 | 0.021 | 0.021 | 0.019 | 0.020 | 0.020 |
| 23.50 | 0.021 | 0.021 | 0.019 | 0.018 | 0.019 | 0.020 |
| 24.50 | 0.016 | 0.017 | 0.019 | 0.018 | 0.019 | 0.019 |
| 25.50 | 0.016 | 0.018 | 0.019 | 0.017 | 0.017 | 0.016 |
| 26.50 | 0.019 | 0.016 | 0.016 | 0.015 | 0.015 | 0.015 |
| 27.50 | 0.014 | 0.014 | 0.015 | 0.014 | 0.014 | 0.013 |
| 28.50 | 0.014 | 0.014 | 0.014 | 0.013 | 0.013 | 0.012 |
| 29.50 | 0.016 | 0.015 | 0.014 | 0.013 | 0.012 | 0.012 |
| 30.50 | 0.015 | 0.014 | 0.012 | 0.012 | 0.012 | 0.012 |
| 31.50 | 0.012 | 0.010 | 0.010 | 0.011 | 0.011 | 0.011 |
| 32.50 | 0.009 | 0.009 | 0.010 | 0.011 | 0.011 | 0.009 |
| 33.50 | 0.009 | 0.011 | 0.011 | 0.009 | 0.008 | 0.008 |
| 34.50 | 0.011 | 0.010 | 0.008 | 0.007 | 0.007 | 0.008 |
| 35.50 | 0.006 | 0.004 | 0.005 | 0.007 | 0.008 | 0.009 |
| 36.50 | 0.002 | 0.004 | 0.007 | 0.009 | 0.009 | 0.010 |
| 37.50 | 0.007 | 0.008 | 0.010 | 0.009 | 0.009 | 0.009 |
| 38.50 | 0.011 | 0.009 | 0.010 | 0.009 | 0.009 | 0.010 |
| 39.50 | 0.009 | 0.009 | 0.011 | 0.010 | 0.010 | 0.010 |
| 40.50 | 0.012 | 0.012 | 0.012 | 0.011 | 0.010 | 0.010 |
| 41.50 | 0.012 | 0.012 | 0.012 | 0.010 | 0.010 | 0.010 |
| 42.50 | 0.012 | 0.011 | 0.011 | 0.009 | 0.008 | 0.008 |
| 43.50 | 0.011 | 0.009 | 0.008 | 0.007 | 0.006 | 0.006 |
| 44.50 | 0.008 | 0.007 | 0.006 | 0.005 | 0.005 | 0.004 |
| 45.50 | 0.006 | 0.005 | 0.004 | 0.003 | 0.003 | 0.002 |
| 46.50 | 0.004 | 0.002 | 0.002 | 0.002 | 0.002 | 0.001 |
| 47.50 | 0.001 | 0.001 | 0.001 | 0.001 | 0.001 | 0.001 |
| 48.50 | 0.000 | 0.000 | 0.000 | 0.001 | 0.001 | 0.001 |
| 49.50 | 0.000 | 0.000 | 0.000 | 0.000 | 0.001 | 0.001 |

The spectrum of Mn in 1/THz, smoothed by a Gaussian of σ = 0.60 THz, up to 53.5 THz and without the empty rows:

| THz | Harmonic | 300 K | 600 K | 875 K | 1150 K | 1450 K |
| --- | --- | --- | --- | --- | --- | --- |
| 0.50 | 0.012 | 0.007 | 0.011 | 0.014 | 0.016 | 0.022 |
| 1.50 | 0.028 | 0.030 | 0.033 | 0.037 | 0.041 | 0.050 |
| 2.50 | 0.042 | 0.045 | 0.042 | 0.040 | 0.042 | 0.052 |
| 3.50 | 0.033 | 0.035 | 0.038 | 0.036 | 0.042 | 0.050 |
| 4.50 | 0.042 | 0.041 | 0.044 | 0.042 | 0.052 | 0.054 |
| 5.50 | 0.043 | 0.043 | 0.046 | 0.048 | 0.055 | 0.054 |
| 6.50 | 0.038 | 0.044 | 0.045 | 0.052 | 0.051 | 0.047 |
| 7.50 | 0.042 | 0.051 | 0.050 | 0.050 | 0.048 | 0.051 |
| 8.50 | 0.058 | 0.063 | 0.056 | 0.054 | 0.056 | 0.063 |
| 9.50 | 0.073 | 0.074 | 0.077 | 0.089 | 0.098 | 0.099 |
| 10.50 | 0.113 | 0.112 | 0.124 | 0.142 | 0.147 | 0.117 |
| 11.50 | 0.117 | 0.127 | 0.122 | 0.111 | 0.098 | 0.081 |
| 12.50 | 0.087 | 0.082 | 0.070 | 0.061 | 0.051 | 0.051 |
| 13.50 | 0.051 | 0.045 | 0.045 | 0.037 | 0.031 | 0.034 |
| 14.50 | 0.042 | 0.035 | 0.033 | 0.027 | 0.023 | 0.028 |
| 15.50 | 0.023 | 0.020 | 0.020 | 0.021 | 0.019 | 0.022 |
| 16.50 | 0.019 | 0.019 | 0.018 | 0.018 | 0.017 | 0.018 |
| 17.50 | 0.015 | 0.014 | 0.015 | 0.014 | 0.015 | 0.016 |
| 18.50 | 0.015 | 0.015 | 0.017 | 0.016 | 0.017 | 0.016 |
| 19.50 | 0.020 | 0.020 | 0.021 | 0.021 | 0.018 | 0.015 |
| 20.50 | 0.022 | 0.021 | 0.019 | 0.018 | 0.014 | 0.012 |
| 21.50 | 0.019 | 0.016 | 0.013 | 0.012 | 0.010 | 0.009 |
| 22.50 | 0.008 | 0.008 | 0.007 | 0.007 | 0.006 | 0.007 |
| 23.50 | 0.005 | 0.005 | 0.005 | 0.005 | 0.005 | 0.005 |
| 24.50 | 0.003 | 0.004 | 0.004 | 0.005 | 0.004 | 0.004 |
| 25.50 | 0.003 | 0.004 | 0.004 | 0.004 | 0.004 | 0.004 |
| 26.50 | 0.005 | 0.004 | 0.003 | 0.003 | 0.003 | 0.003 |
| 27.50 | 0.004 | 0.003 | 0.003 | 0.003 | 0.003 | 0.002 |
| 28.50 | 0.003 | 0.002 | 0.002 | 0.002 | 0.002 | 0.002 |
| 29.50 | 0.001 | 0.002 | 0.002 | 0.001 | 0.001 | 0.001 |
| 30.50 | 0.001 | 0.002 | 0.001 | 0.001 | 0.001 | 0.001 |
| 31.50 | 0.001 | 0.001 | 0.001 | 0.001 | 0.001 | 0.001 |
| 32.50 | 0.000 | 0.000 | 0.001 | 0.001 | 0.001 | 0.001 |
| 33.50 | 0.000 | 0.000 | 0.001 | 0.001 | 0.001 | 0.001 |
| 34.50 | 0.001 | 0.001 | 0.001 | 0.001 | 0.001 | 0.001 |
| 35.50 | 0.000 | 0.000 | 0.001 | 0.001 | 0.001 | 0.001 |
| 36.50 | 0.000 | 0.001 | 0.001 | 0.001 | 0.001 | 0.001 |
| 37.50 | 0.001 | 0.001 | 0.001 | 0.001 | 0.001 | 0.001 |
| 38.50 | 0.001 | 0.001 | 0.000 | 0.000 | 0.000 | 0.000 |

The spectrum of Ag in 1/THz, smoothed by a Gaussian of σ = 0.60 THz, up to 53.5 THz and without the empty rows:

| THz | Harmonic | 300 K | 600 K | 875 K | 1150 K | 1450 K |
| --- | --- | --- | --- | --- | --- | --- |
| 0.50 | 0.092 | 0.103 | 0.141 | 0.166 | 0.190 | 0.221 |
| 1.50 | 0.355 | 0.357 | 0.370 | 0.349 | 0.349 | 0.353 |
| 2.50 | 0.298 | 0.289 | 0.245 | 0.238 | 0.222 | 0.197 |
| 3.50 | 0.162 | 0.151 | 0.137 | 0.130 | 0.110 | 0.096 |
| 4.50 | 0.049 | 0.052 | 0.053 | 0.053 | 0.051 | 0.048 |
| 5.50 | 0.014 | 0.018 | 0.018 | 0.020 | 0.023 | 0.022 |
| 6.50 | 0.006 | 0.008 | 0.009 | 0.010 | 0.012 | 0.012 |
| 7.50 | 0.003 | 0.005 | 0.005 | 0.006 | 0.007 | 0.007 |
| 8.50 | 0.002 | 0.003 | 0.003 | 0.004 | 0.005 | 0.005 |
| 9.50 | 0.002 | 0.002 | 0.003 | 0.003 | 0.003 | 0.003 |
| 10.50 | 0.001 | 0.002 | 0.002 | 0.002 | 0.002 | 0.003 |
| 11.50 | 0.001 | 0.002 | 0.002 | 0.002 | 0.002 | 0.002 |
| 12.50 | 0.001 | 0.001 | 0.001 | 0.001 | 0.001 | 0.001 |
| 13.50 | 0.000 | 0.001 | 0.001 | 0.001 | 0.001 | 0.001 |
| 14.50 | 0.000 | 0.000 | 0.000 | 0.000 | 0.001 | 0.001 |

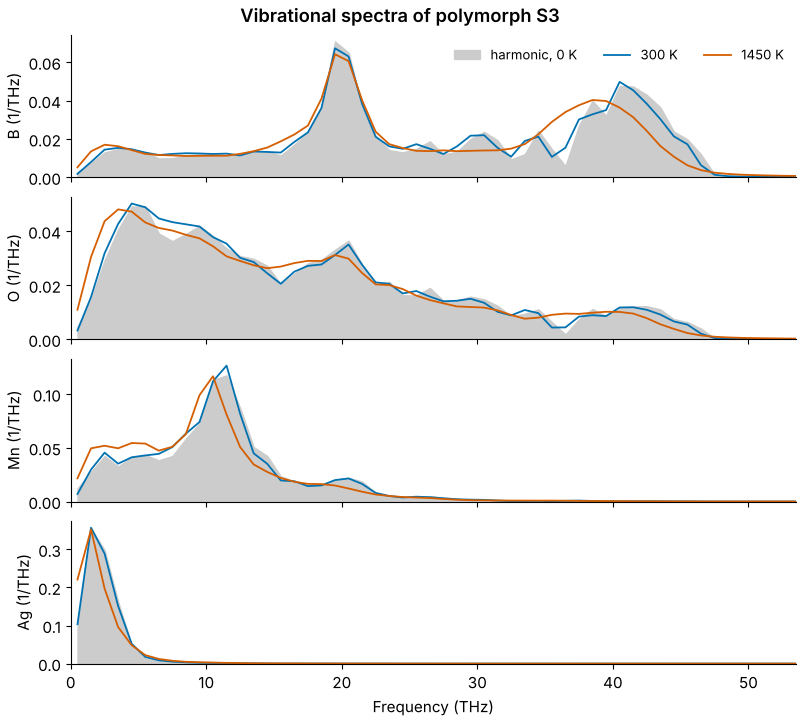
Each element's vibrational spectrum in polymorph S3, from its velocities at 300 and 1450 K, over the harmonic spectrum of the same box at 0 K (grey). Each curve has an area of 1.

Each element's mean frequency is the first moment of its spectrum before smoothing, from 0.2 THz to a quarter above the highest harmonic mode. Broad tails count in it, so it can rise while the peaks fall. The table has it in THz, with the error from the scatter between parts of the run, and its change from the harmonic one.

| Element | Harmonic | 300 K | 600 K | 875 K | 1150 K | 1450 K |
| --- | --- | --- | --- | --- | --- | --- |
| B | 27.07 | 26.65 ± 0.18 (−1.5%) | 26.64 ± 0.21 (−1.6%) | 26.08 ± 0.15 (−3.6%) | 25.85 ± 0.07 (−4.5%) | 25.66 ± 0.06 (−5.2%) |
| O | 17.24 | 16.79 ± 0.18 (−2.6%) | 16.98 ± 0.16 (−1.5%) | 16.47 ± 0.09 (−4.4%) | 16.32 ± 0.05 (−5.3%) | 16.15 ± 0.07 (−6.3%) |
| Mn | 10.90 | 10.79 ± 0.13 (−1.0%) | 10.64 ± 0.10 (−2.4%) | 10.44 ± 0.05 (−4.2%) | 10.04 ± 0.05 (−7.9%) | 9.74 ± 0.03 (−10.7%) |
| Ag | 2.35 | 2.40 ± 0.06 (+2.2%) | 2.31 ± 0.03 (−1.8%) | 2.29 ± 0.02 (−2.7%) | 2.24 ± 0.03 (−4.6%) | 2.15 ± 0.03 (−8.5%) |

## Ion migration in MnAg2B12O21, polymorph S3

Barriers to a vacancy's hops by the climbing-image nudged elastic band, in a learned interatomic potential that is given the cell's charge. It asks whether any ion moves easily enough to conduct. Only single vacancies are followed. Interstitials, the cost of making a vacancy, its trapping by dopants, grain boundaries and electronic conduction are left out, and the nuclei are classical. No run with vacancies was made. No barrier was checked in DFT.

### The cell

The hops below are between the numbered atoms of the cell as the potential relaxed it.

Relaxed again in the learned potential, the cell has 36 atoms, with a = 7.262, b = 7.628 and c = 7.992 Å, α = 79.0°, β = 71.2° and γ = 65.2°. Its volume is 10.548 Å³ per atom, 2.0% more than in r²SCAN+rVV10. This is the smallest cell with its shortest edges, and all directions below refer to it.

(This table is printed above, under “Molecular dynamics of MnAg2B12O21, polymorph S3”.)

### Hops of an O vacancy

Taking out one O ion leaves a cell of charge +2, by the nominal charges, and that was given to the potential. The box was 2×2×2 cells, with 288 sites and a width of 12.7 Å. All energies are differences at one charge. In P1 the cell's 21 O sites are of 21 kinds, with 651 distinct hops of up to 6.5 Å. The shortest, and any others needed to join the sites, were calculated, 48 in all. A longer hop, or a way through another element's sites, can be easier, so the barriers below are upper bounds in that respect.

For each hop both ends were relaxed, and a band of seven images between them was relaxed with its highest image climbing to the saddle, until no nudged force was over 0.03 eV/Å. Each band follows, with the moving ion's fractional coordinates. Energies are measured from the lowest point of all the bands, which is the vacancy's lowest form and can lie between two sites. A band can settle on a ridge or fail to converge, so those that failed, and those within 0.25 eV of the highest crossing, were tried twice more from other starts. The lowest is kept.

In hops 2 and 29 the ends merged: once they were relaxed, no atom differed by 0.5 Å between them. There is then no real hop, since the two sites share one split vacancy, and such a pair counts as joined.

Hop 1 takes the ion from the site of atom 29 in cell [0 0 0] to that of atom 23. At the highest image its neighbours are B at 1.37, B at 1.56, Mn at 2.17, O at 2.41, O at 2.41, O at 2.42 Å.

| Path (Å) | x | y | z | Energy (eV) |
| --- | --- | --- | --- | --- |
| 0.00 | 0.173 | 0.576 | 0.289 | 1.355 |
| 0.78 | 0.174 | 0.568 | 0.287 | 1.478 |
| 1.56 | 0.195 | 0.612 | 0.275 | 2.638 |
| 2.35 | 0.227 | 0.652 | 0.265 | 2.676 |
| 3.15 | 0.248 | 0.682 | 0.276 | 2.620 |
| 3.97 | 0.253 | 0.697 | 0.291 | 2.524 |
| 4.79 | 0.269 | 0.691 | 0.274 | 2.666 |
| 5.61 | 0.314 | 0.705 | 0.271 | 2.939 |
| 6.44 | 0.386 | 0.720 | 0.259 | 3.291 |

Hop 3 takes the ion from the site of atom 25 in cell [0 1 0] to that of atom 21. At the highest image its neighbours are B at 1.23, O at 2.52, B at 2.58, B at 2.93, O at 3.00, O at 3.05 Å.

| Path (Å) | x | y | z | Energy (eV) |
| --- | --- | --- | --- | --- |
| 0.00 | 0.295 | 1.053 | 1.019 | 4.057 |
| 0.79 | 0.314 | 1.057 | 1.006 | 4.187 |
| 1.57 | 0.335 | 1.057 | 0.977 | 4.632 |
| 2.35 | 0.375 | 1.019 | 0.909 | 5.787 |
| 3.11 | 0.411 | 0.964 | 0.838 | 5.975 |
| 4.10 | 0.408 | 0.929 | 0.760 | 4.662 |
| 5.08 | 0.402 | 0.914 | 0.748 | 3.949 |
| 6.04 | 0.389 | 0.917 | 0.751 | 2.920 |
| 7.02 | 0.402 | 0.893 | 0.749 | 2.575 |

Hop 4 takes the ion from the site of atom 17 in cell [0 0 0] to that of atom 14. At the highest image its neighbours are B at 1.23, B at 2.47, O at 2.53, O at 2.86, O at 2.93, O at 2.95 Å.

| Path (Å) | x | y | z | Energy (eV) |
| --- | --- | --- | --- | --- |
| 0.00 | 0.613 | 0.202 | 0.526 | 1.311 |
| 0.80 | 0.623 | 0.214 | 0.554 | 1.423 |
| 1.60 | 0.647 | 0.200 | 0.609 | 2.746 |
| 2.39 | 0.694 | 0.150 | 0.672 | 3.695 |
| 3.19 | 0.758 | 0.103 | 0.724 | 3.786 |
| 4.02 | 0.818 | 0.052 | 0.748 | 3.355 |
| 4.85 | 0.812 | 0.052 | 0.751 | 3.225 |
| 5.66 | 0.808 | 0.054 | 0.750 | 2.843 |
| 6.46 | 0.812 | 0.049 | 0.748 | 2.197 |

Hop 5 takes the ion from the site of atom 27 in cell [0 0 −1] to that of atom 18. At the highest image its neighbours are B at 1.24, Ag at 2.40, B at 2.41, O at 2.50, B at 2.69, O at 2.70 Å. The tries that converged had saddles at 3.237 and 3.227 eV.

| Path (Å) | x | y | z | Energy (eV) |
| --- | --- | --- | --- | --- |
| 0.00 | 0.643 | 0.531 | -0.299 | 1.649 |
| 0.54 | 0.644 | 0.524 | -0.300 | 1.761 |
| 1.08 | 0.628 | 0.506 | -0.271 | 2.992 |
| 1.65 | 0.619 | 0.492 | -0.252 | 3.227 |
| 2.41 | 0.627 | 0.466 | -0.226 | 3.186 |
| 3.17 | 0.592 | 0.462 | -0.170 | 3.191 |
| 3.94 | 0.527 | 0.485 | -0.096 | 3.172 |
| 4.70 | 0.475 | 0.518 | -0.016 | 2.807 |
| 5.47 | 0.445 | 0.544 | 0.016 | 2.498 |

Hop 7 takes the ion from the site of atom 32 in cell [0 0 −1] to that of atom 22. At the highest image its neighbours are B at 1.23, Ag at 2.40, O at 2.51, B at 2.84, O at 2.88, B at 3.05 Å. The tries that converged had saddles at 1.785, 1.784 and 1.787 eV.

| Path (Å) | x | y | z | Energy (eV) |
| --- | --- | --- | --- | --- |
| 0.00 | 0.962 | 0.777 | -0.110 | 0.000 |
| 0.69 | 0.948 | 0.793 | -0.095 | 0.132 |
| 1.38 | 0.942 | 0.795 | -0.057 | 1.598 |
| 2.09 | 0.926 | 0.786 | -0.003 | 1.776 |
| 2.78 | 0.871 | 0.784 | 0.052 | 1.784 |
| 3.32 | 0.829 | 0.774 | 0.099 | 1.776 |
| 3.86 | 0.787 | 0.760 | 0.137 | 1.780 |
| 4.40 | 0.738 | 0.752 | 0.163 | 1.636 |
| 4.95 | 0.743 | 0.723 | 0.172 | 1.562 |

Hop 8 takes the ion from the site of atom 32 in cell [0 0 0] to that of atom 26. At the highest image its neighbours are B at 1.22, B at 2.18, O at 2.50, O at 2.51, O at 2.56, O at 2.69 Å. The tries that converged had saddles at 2.825 and 2.824 eV.

| Path (Å) | x | y | z | Energy (eV) |
| --- | --- | --- | --- | --- |
| 0.00 | 0.993 | 0.778 | 0.910 | 2.122 |
| 0.81 | 0.992 | 0.756 | 0.895 | 2.174 |
| 1.63 | 1.010 | 0.693 | 0.895 | 2.450 |
| 2.43 | 0.985 | 0.626 | 0.895 | 2.562 |
| 3.23 | 0.929 | 0.570 | 0.914 | 2.638 |
| 4.04 | 0.838 | 0.594 | 0.918 | 2.824 |
| 5.05 | 0.804 | 0.567 | 0.935 | 1.775 |
| 6.07 | 0.827 | 0.502 | 0.951 | 1.617 |
| 7.08 | 0.836 | 0.469 | 0.964 | 0.972 |

Hop 11 takes the ion from the site of atom 33 in cell [0 0 0] to that of atom 30. At the highest image its neighbours are B at 1.24, B at 1.42, O at 2.31, O at 2.32, O at 2.48, Ag at 2.96 Å. The tries that converged had saddles at 2.382, 2.380 and 2.378 eV.

| Path (Å) | x | y | z | Energy (eV) |
| --- | --- | --- | --- | --- |
| 0.00 | 0.222 | 0.252 | 0.247 | 2.371 |
| 0.13 | 0.220 | 0.254 | 0.245 | 2.366 |
| 0.26 | 0.216 | 0.259 | 0.241 | 2.365 |
| 0.40 | 0.208 | 0.267 | 0.236 | 2.365 |
| 0.55 | 0.198 | 0.277 | 0.229 | 2.369 |
| 0.73 | 0.186 | 0.289 | 0.219 | 2.373 |
| 0.93 | 0.171 | 0.303 | 0.207 | 2.376 |
| 1.13 | 0.153 | 0.319 | 0.195 | 2.375 |
| 1.35 | 0.138 | 0.331 | 0.186 | 2.378 |

Hop 12 takes the ion from the site of atom 24 in cell [0 0 0] to that of atom 22. At the highest image its neighbours are B at 1.29, Ag at 2.31, O at 2.38, O at 2.44, B at 2.48, O at 2.74 Å.

| Path (Å) | x | y | z | Energy (eV) |
| --- | --- | --- | --- | --- |
| 0.00 | 0.528 | 0.792 | 0.456 | 0.000 |
| 0.77 | 0.537 | 0.794 | 0.445 | 0.120 |
| 1.53 | 0.574 | 0.796 | 0.414 | 1.038 |
| 2.28 | 0.639 | 0.781 | 0.340 | 3.153 |
| 3.04 | 0.683 | 0.773 | 0.257 | 3.482 |
| 3.79 | 0.690 | 0.776 | 0.229 | 4.558 |
| 4.38 | 0.702 | 0.772 | 0.187 | 3.637 |
| 4.98 | 0.695 | 0.797 | 0.152 | 2.825 |
| 5.59 | 0.680 | 0.825 | 0.128 | 2.746 |

Hop 13 takes the ion from the site of atom 31 in cell [0 0 0] to that of atom 27. At the highest image its neighbours are B at 1.28, O at 2.40, O at 2.43, B at 2.72, B at 2.73, B at 2.94 Å.

| Path (Å) | x | y | z | Energy (eV) |
| --- | --- | --- | --- | --- |
| 0.00 | 0.896 | 0.479 | 0.382 | 2.497 |
| 0.87 | 0.885 | 0.483 | 0.409 | 2.618 |
| 1.74 | 0.863 | 0.482 | 0.450 | 3.174 |
| 2.60 | 0.830 | 0.471 | 0.508 | 4.406 |
| 3.45 | 0.762 | 0.476 | 0.589 | 6.295 |
| 4.60 | 0.689 | 0.517 | 0.702 | 3.700 |
| 5.76 | 0.667 | 0.527 | 0.736 | 3.092 |
| 6.93 | 0.663 | 0.533 | 0.734 | 3.055 |
| 8.10 | 0.667 | 0.520 | 0.733 | 3.819 |

Hop 14 takes the ion from the site of atom 28 in cell [0 0 0] to that of atom 27. At the highest image its neighbours are B at 1.34, B at 2.28, Mn at 2.38, O at 2.42, O at 2.43, O at 2.64 Å. The tries that converged had saddles at 3.346 and 3.356 eV.

| Path (Å) | x | y | z | Energy (eV) |
| --- | --- | --- | --- | --- |
| 0.00 | 0.883 | 0.689 | 0.580 | 2.497 |
| 0.57 | 0.885 | 0.672 | 0.590 | 2.552 |
| 1.16 | 0.881 | 0.650 | 0.610 | 2.793 |
| 1.73 | 0.849 | 0.623 | 0.648 | 3.346 |
| 2.32 | 0.807 | 0.597 | 0.692 | 2.089 |
| 2.91 | 0.775 | 0.561 | 0.715 | 1.054 |
| 3.50 | 0.757 | 0.531 | 0.723 | 0.736 |
| 4.09 | 0.735 | 0.510 | 0.727 | 0.601 |
| 4.69 | 0.694 | 0.503 | 0.727 | 0.594 |

Hop 15 takes the ion from the site of atom 24 in cell [0 0 0] to that of atom 21. At the highest image its neighbours are B at 1.22, O at 2.51, B at 2.54, O at 2.79, B at 2.86, O at 2.91 Å.

| Path (Å) | x | y | z | Energy (eV) |
| --- | --- | --- | --- | --- |
| 0.00 | 0.545 | 0.852 | 0.530 | 4.061 |
| 0.34 | 0.531 | 0.874 | 0.556 | 4.062 |
| 0.67 | 0.517 | 0.889 | 0.587 | 4.071 |
| 0.99 | 0.501 | 0.901 | 0.620 | 4.079 |
| 1.30 | 0.483 | 0.910 | 0.653 | 4.085 |
| 1.76 | 0.448 | 0.929 | 0.692 | 3.846 |
| 2.22 | 0.419 | 0.943 | 0.722 | 2.994 |
| 2.67 | 0.416 | 0.940 | 0.737 | 2.780 |
| 3.11 | 0.419 | 0.931 | 0.748 | 2.745 |

Hop 16 takes the ion from the site of atom 21 in cell [0 0 0] to that of atom 20. At the highest image its neighbours are B at 1.25, B at 1.55, O at 2.35, O at 2.39, O at 2.42, O at 2.49 Å.

| Path (Å) | x | y | z | Energy (eV) |
| --- | --- | --- | --- | --- |
| 0.00 | 0.385 | 0.919 | 0.744 | 2.469 |
| 0.58 | 0.343 | 0.929 | 0.743 | 2.515 |
| 1.18 | 0.297 | 0.935 | 0.744 | 2.747 |
| 1.80 | 0.250 | 0.929 | 0.733 | 3.867 |
| 2.43 | 0.219 | 0.916 | 0.711 | 4.190 |
| 3.08 | 0.219 | 0.893 | 0.691 | 4.230 |
| 3.74 | 0.208 | 0.870 | 0.664 | 4.317 |
| 4.17 | 0.197 | 0.854 | 0.643 | 4.281 |
| 4.61 | 0.193 | 0.841 | 0.636 | 4.267 |

Hop 17 takes the ion from the site of atom 26 in cell [0 0 −1] to that of atom 18. At the highest image its neighbours are B at 1.25, B at 2.03, B at 2.08, O at 2.50, O at 2.53, O at 2.53 Å.

| Path (Å) | x | y | z | Energy (eV) |
| --- | --- | --- | --- | --- |
| 0.00 | 0.711 | 0.624 | -0.060 | 1.648 |
| 0.87 | 0.698 | 0.634 | -0.051 | 1.915 |
| 1.74 | 0.677 | 0.646 | -0.041 | 2.423 |
| 2.60 | 0.651 | 0.638 | -0.021 | 2.798 |
| 3.48 | 0.614 | 0.608 | 0.003 | 4.059 |
| 4.28 | 0.560 | 0.600 | 0.017 | 3.127 |
| 5.08 | 0.501 | 0.593 | 0.018 | 2.340 |
| 5.87 | 0.459 | 0.594 | 0.018 | 2.178 |
| 6.64 | 0.430 | 0.594 | 0.018 | 2.121 |

Hop 18 takes the ion from the site of atom 16 in cell [0 0 0] to that of atom 15. At the highest image its neighbours are B at 1.23, B at 2.22, O at 2.48, O at 2.50, O at 2.62, B at 2.73 Å. The tries that converged had saddles at 2.449, 2.446 and 2.439 eV.

| Path (Å) | x | y | z | Energy (eV) |
| --- | --- | --- | --- | --- |
| 0.00 | 0.527 | 0.384 | 0.270 | 2.197 |
| 0.52 | 0.501 | 0.392 | 0.291 | 2.229 |
| 1.04 | 0.474 | 0.391 | 0.318 | 2.392 |
| 1.57 | 0.438 | 0.395 | 0.353 | 2.439 |
| 2.18 | 0.389 | 0.438 | 0.404 | 2.298 |
| 2.79 | 0.355 | 0.471 | 0.458 | 2.059 |
| 3.42 | 0.332 | 0.481 | 0.507 | 1.934 |
| 4.04 | 0.316 | 0.479 | 0.543 | 1.831 |
| 4.66 | 0.313 | 0.476 | 0.563 | 1.791 |

Hop 19 takes the ion from the site of atom 33 in cell [0 1 0] to that of atom 22. At the highest image its neighbours are B at 1.39, B at 1.44, B at 2.25, O at 2.34, O at 2.38, O at 2.40 Å. The tries that converged had saddles at 2.531 and 2.538 eV.

| Path (Å) | x | y | z | Energy (eV) |
| --- | --- | --- | --- | --- |
| 0.00 | 0.402 | 1.036 | 0.251 | 0.001 |
| 1.04 | 0.471 | 0.996 | 0.182 | 0.064 |
| 2.07 | 0.484 | 0.964 | 0.135 | 0.026 |
| 3.09 | 0.502 | 0.953 | 0.133 | 0.080 |
| 4.09 | 0.527 | 0.944 | 0.132 | 1.734 |
| 5.08 | 0.599 | 0.893 | 0.127 | 2.531 |
| 5.94 | 0.653 | 0.853 | 0.139 | 2.393 |
| 6.81 | 0.688 | 0.822 | 0.146 | 2.364 |
| 7.67 | 0.696 | 0.813 | 0.151 | 2.379 |

Hop 20 takes the ion from the site of atom 31 in cell [−1 0 0] to that of atom 30. At the highest image its neighbours are B at 1.23, O at 2.52, B at 2.55, B at 2.83, O at 2.99, O at 3.01 Å.

| Path (Å) | x | y | z | Energy (eV) |
| --- | --- | --- | --- | --- |
| 0.00 | -0.065 | 0.414 | 0.472 | 2.371 |
| 0.87 | -0.073 | 0.408 | 0.476 | 2.597 |
| 1.74 | -0.080 | 0.416 | 0.465 | 2.874 |
| 2.59 | -0.096 | 0.430 | 0.450 | 3.964 |
| 3.44 | -0.099 | 0.440 | 0.427 | 4.306 |
| 4.29 | -0.056 | 0.397 | 0.353 | 5.313 |
| 5.06 | 0.016 | 0.351 | 0.294 | 4.798 |
| 5.83 | 0.070 | 0.343 | 0.231 | 3.885 |
| 6.61 | 0.101 | 0.353 | 0.186 | 3.818 |

Hop 21 takes the ion from the site of atom 17 in cell [0 1 0] to that of atom 13. At the highest image its neighbours are B at 1.31, B at 1.45, O at 2.30, O at 2.37, O at 2.51, Ag at 2.90 Å. The tries that converged had saddles at 3.396, 2.652 and 2.651 eV.

| Path (Å) | x | y | z | Energy (eV) |
| --- | --- | --- | --- | --- |
| 0.00 | 0.649 | 1.190 | 0.509 | 1.545 |
| 0.64 | 0.670 | 1.177 | 0.488 | 1.577 |
| 1.27 | 0.712 | 1.155 | 0.459 | 1.991 |
| 1.89 | 0.745 | 1.134 | 0.441 | 2.651 |
| 2.82 | 0.793 | 1.112 | 0.433 | 1.616 |
| 3.75 | 0.805 | 1.108 | 0.442 | 1.656 |
| 4.70 | 0.837 | 1.075 | 0.437 | 2.168 |
| 5.65 | 0.908 | 0.988 | 0.450 | 2.273 |
| 6.60 | 0.923 | 0.980 | 0.437 | 2.198 |

Hop 22 takes the ion from the site of atom 32 in cell [−1 −1 0] to that of atom 19. At the highest image its neighbours are B at 1.39, B at 1.51, B at 2.04, O at 2.38, O at 2.39, O at 2.39 Å. The tries that converged had saddles at 2.996, 3.002 and 2.996 eV.

| Path (Å) | x | y | z | Energy (eV) |
| --- | --- | --- | --- | --- |
| 0.00 | -0.014 | -0.221 | 0.916 | 2.581 |
| 1.15 | -0.019 | -0.190 | 0.915 | 2.625 |
| 2.34 | -0.007 | -0.152 | 0.918 | 2.996 |
| 3.18 | 0.019 | -0.095 | 0.912 | 2.495 |
| 4.02 | 0.019 | -0.043 | 0.905 | 1.996 |
| 4.84 | 0.025 | -0.006 | 0.898 | 1.747 |
| 5.65 | 0.029 | 0.008 | 0.896 | 1.630 |
| 6.44 | 0.030 | 0.011 | 0.896 | 1.070 |
| 7.20 | 0.040 | 0.025 | 0.891 | 0.804 |

Hop 23 takes the ion from the site of atom 33 in cell [0 1 0] to that of atom 23. At the highest image its neighbours are B at 1.35, Mn at 1.92, B at 2.19, O at 2.39, O at 2.40, O at 2.43 Å. The tries that converged had saddles at 2.648, 2.652 and 2.647 eV.

| Path (Å) | x | y | z | Energy (eV) |
| --- | --- | --- | --- | --- |
| 0.00 | 0.343 | 1.057 | 0.295 | 1.354 |
| 0.95 | 0.325 | 0.998 | 0.282 | 1.414 |
| 1.92 | 0.328 | 0.928 | 0.264 | 1.344 |
| 2.91 | 0.340 | 0.885 | 0.259 | 1.172 |
| 3.88 | 0.335 | 0.872 | 0.255 | 1.579 |
| 4.84 | 0.364 | 0.782 | 0.272 | 2.647 |
| 5.46 | 0.385 | 0.737 | 0.268 | 2.395 |
| 6.09 | 0.390 | 0.728 | 0.274 | 2.373 |
| 6.73 | 0.393 | 0.723 | 0.275 | 2.379 |

Hop 25 takes the ion from the site of atom 32 in cell [−1 0 0] to that of atom 20. At the highest image its neighbours are B at 1.35, B at 2.17, Mn at 2.20, O at 2.39, O at 2.40, O at 2.53 Å.

| Path (Å) | x | y | z | Energy (eV) |
| --- | --- | --- | --- | --- |
| 0.00 | -0.034 | 0.788 | 0.894 | 2.469 |
| 0.81 | -0.031 | 0.777 | 0.877 | 2.578 |
| 1.64 | -0.025 | 0.769 | 0.850 | 2.973 |
| 2.47 | 0.037 | 0.767 | 0.776 | 4.468 |
| 3.37 | 0.113 | 0.787 | 0.708 | 3.590 |
| 4.27 | 0.173 | 0.823 | 0.662 | 2.200 |
| 5.17 | 0.179 | 0.853 | 0.632 | 1.655 |
| 6.06 | 0.180 | 0.855 | 0.630 | 1.199 |
| 6.93 | 0.180 | 0.863 | 0.625 | 0.798 |

Hop 26 takes the ion from the site of atom 33 in cell [0 0 1] to that of atom 25. At the highest image its neighbours are B at 1.30, B at 1.49, O at 2.32, O at 2.34, O at 2.37, O at 2.41 Å. The tries that converged had saddles at 3.077, 3.071 and 3.154 eV.

| Path (Å) | x | y | z | Energy (eV) |
| --- | --- | --- | --- | --- |
| 0.00 | 0.352 | 0.052 | 1.282 | 2.575 |
| 0.72 | 0.362 | 0.056 | 1.244 | 2.670 |
| 1.44 | 0.378 | 0.046 | 1.193 | 2.933 |
| 2.16 | 0.389 | 0.020 | 1.143 | 3.071 |
| 3.21 | 0.385 | 0.014 | 1.053 | 1.952 |
| 4.27 | 0.395 | 0.052 | 1.007 | 1.575 |
| 5.32 | 0.363 | 0.060 | 1.000 | 2.406 |
| 6.38 | 0.323 | 0.064 | 0.992 | 2.431 |
| 7.46 | 0.308 | 0.050 | 1.000 | 2.379 |

Hop 27 takes the ion from the site of atom 21 in cell [0 −1 0] to that of atom 19. At the highest image its neighbours are B at 1.23, B at 2.21, B at 2.42, O at 2.51, O at 2.51, O at 2.78 Å.

| Path (Å) | x | y | z | Energy (eV) |
| --- | --- | --- | --- | --- |
| 0.00 | 0.412 | -0.108 | 0.747 | 2.583 |
| 0.67 | 0.388 | -0.079 | 0.735 | 2.605 |
| 1.34 | 0.340 | -0.021 | 0.720 | 2.722 |
| 2.00 | 0.273 | 0.030 | 0.725 | 2.987 |
| 2.67 | 0.229 | 0.052 | 0.743 | 3.663 |
| 3.34 | 0.168 | 0.072 | 0.770 | 3.961 |
| 4.01 | 0.099 | 0.102 | 0.815 | 4.211 |
| 4.58 | 0.073 | 0.076 | 0.829 | 4.092 |
| 5.16 | 0.056 | 0.067 | 0.847 | 4.059 |

Hop 28 takes the ion from the site of atom 20 in cell [1 −1 0] to that of atom 14. At the highest image its neighbours are B at 1.37, Mn at 1.95, B at 2.05, O at 2.39, O at 2.40, O at 2.43 Å. The tries that converged had saddles at 3.052, 3.054 and 3.054 eV.

| Path (Å) | x | y | z | Energy (eV) |
| --- | --- | --- | --- | --- |
| 0.00 | 1.195 | -0.158 | 0.650 | 1.309 |
| 0.84 | 1.176 | -0.140 | 0.637 | 1.410 |
| 1.69 | 1.133 | -0.107 | 0.621 | 2.269 |
| 2.54 | 1.047 | -0.073 | 0.620 | 3.052 |
| 3.30 | 0.991 | -0.033 | 0.619 | 2.546 |
| 4.08 | 0.954 | 0.012 | 0.649 | 2.637 |
| 4.86 | 0.898 | 0.064 | 0.691 | 2.650 |
| 5.63 | 0.836 | 0.087 | 0.735 | 2.556 |
| 6.41 | 0.778 | 0.092 | 0.761 | 2.470 |

Hop 30 takes the ion from the site of atom 19 in cell [1 0 0] to that of atom 14. At the highest image its neighbours are B at 1.29, Ag at 2.26, O at 2.38, O at 2.44, B at 2.49, O at 2.84 Å.

| Path (Å) | x | y | z | Energy (eV) |
| --- | --- | --- | --- | --- |
| 0.00 | 1.095 | -0.029 | 0.932 | 1.312 |
| 0.74 | 1.066 | -0.013 | 0.918 | 1.391 |
| 1.48 | 1.034 | 0.018 | 0.890 | 1.732 |
| 2.22 | 0.994 | 0.047 | 0.856 | 3.006 |
| 2.96 | 0.924 | 0.061 | 0.834 | 4.308 |
| 3.71 | 0.867 | 0.056 | 0.798 | 4.491 |
| 4.54 | 0.845 | 0.042 | 0.739 | 3.269 |
| 5.38 | 0.829 | 0.027 | 0.726 | 2.712 |
| 6.22 | 0.811 | 0.021 | 0.720 | 2.582 |

Hop 31 takes the ion from the site of atom 24 in cell [0 0 0] to that of atom 20. At the highest image its neighbours are B at 1.22, B at 2.25, O at 2.49, O at 2.50, Mn at 2.55, O at 2.56 Å. The tries that converged had saddles at 3.107, 3.071 and 3.116 eV.

| Path (Å) | x | y | z | Energy (eV) |
| --- | --- | --- | --- | --- |
| 0.00 | 0.537 | 0.789 | 0.443 | 2.470 |
| 0.46 | 0.528 | 0.784 | 0.446 | 2.507 |
| 0.94 | 0.518 | 0.783 | 0.449 | 2.592 |
| 1.41 | 0.499 | 0.784 | 0.456 | 2.713 |
| 1.89 | 0.465 | 0.779 | 0.479 | 2.954 |
| 2.36 | 0.416 | 0.776 | 0.508 | 3.071 |
| 2.94 | 0.342 | 0.790 | 0.538 | 2.917 |
| 3.51 | 0.284 | 0.805 | 0.569 | 2.755 |
| 4.09 | 0.261 | 0.810 | 0.584 | 2.749 |

Hop 32 takes the ion from the site of atom 26 in cell [0 0 −1] to that of atom 22. At the highest image its neighbours are B at 1.24, B at 2.33, B at 2.40, O at 2.51, O at 2.54, O at 2.67 Å. The tries that converged had saddles at 2.745, 2.753 and 2.753 eV.

| Path (Å) | x | y | z | Energy (eV) |
| --- | --- | --- | --- | --- |
| 0.00 | 0.734 | 0.614 | -0.037 | 0.000 |
| 0.59 | 0.718 | 0.642 | -0.033 | 0.034 |
| 1.19 | 0.698 | 0.675 | -0.030 | 0.276 |
| 1.77 | 0.681 | 0.694 | -0.019 | 1.380 |
| 2.34 | 0.679 | 0.698 | 0.004 | 2.370 |
| 2.91 | 0.690 | 0.702 | 0.051 | 2.745 |
| 3.45 | 0.679 | 0.724 | 0.100 | 2.479 |
| 4.00 | 0.689 | 0.731 | 0.144 | 2.139 |
| 4.56 | 0.703 | 0.730 | 0.161 | 2.121 |

Hop 33 takes the ion from the site of atom 27 in cell [0 0 0] to that of atom 26. At the highest image its neighbours are B at 1.22, B at 2.12, O at 2.51, O at 2.57, O at 2.71, O at 2.73 Å. The tries that converged had saddles at 3.349 and 3.342 eV.

| Path (Å) | x | y | z | Energy (eV) |
| --- | --- | --- | --- | --- |
| 0.00 | 0.690 | 0.512 | 0.742 | 2.121 |
| 0.92 | 0.693 | 0.512 | 0.734 | 2.295 |
| 1.83 | 0.700 | 0.512 | 0.739 | 2.834 |
| 2.76 | 0.722 | 0.483 | 0.735 | 3.181 |
| 3.68 | 0.770 | 0.442 | 0.777 | 3.342 |
| 4.44 | 0.817 | 0.436 | 0.834 | 3.289 |
| 5.20 | 0.835 | 0.478 | 0.887 | 3.234 |
| 5.95 | 0.817 | 0.538 | 0.924 | 2.600 |
| 6.71 | 0.799 | 0.562 | 0.945 | 2.497 |

Hop 34 takes the ion from the site of atom 31 in cell [−1 0 0] to that of atom 29. At the highest image its neighbours are B at 1.24, B at 2.05, Mn at 2.23, O at 2.35, O at 2.51, O at 2.73 Å.

| Path (Å) | x | y | z | Energy (eV) |
| --- | --- | --- | --- | --- |
| 0.00 | -0.191 | 0.421 | 0.441 | 3.290 |
| 0.79 | -0.161 | 0.434 | 0.446 | 3.374 |
| 1.58 | -0.135 | 0.444 | 0.449 | 3.351 |
| 2.37 | -0.096 | 0.484 | 0.440 | 3.533 |
| 3.17 | -0.056 | 0.533 | 0.420 | 3.754 |
| 3.96 | 0.006 | 0.574 | 0.374 | 4.551 |
| 4.63 | 0.059 | 0.599 | 0.327 | 4.134 |
| 5.31 | 0.085 | 0.631 | 0.288 | 3.880 |
| 5.99 | 0.092 | 0.660 | 0.264 | 3.818 |

Hop 36 takes the ion from the site of atom 32 in cell [0 −1 0] to that of atom 14. At the highest image its neighbours are B at 1.37, B at 1.52, B at 2.03, O at 2.37, O at 2.39, O at 2.39 Å. The tries that converged had saddles at 2.260, 2.252 and 2.257 eV.

| Path (Å) | x | y | z | Energy (eV) |
| --- | --- | --- | --- | --- |
| 0.00 | 0.979 | -0.264 | 0.894 | 1.311 |
| 0.80 | 0.923 | -0.200 | 0.873 | 1.333 |
| 1.61 | 0.866 | -0.134 | 0.856 | 1.327 |
| 2.44 | 0.843 | -0.106 | 0.841 | 1.442 |
| 3.29 | 0.823 | -0.079 | 0.819 | 1.797 |
| 4.16 | 0.814 | -0.033 | 0.769 | 2.252 |
| 5.52 | 0.819 | 0.016 | 0.737 | 1.800 |
| 6.87 | 0.818 | 0.033 | 0.730 | 1.625 |
| 8.21 | 0.815 | 0.049 | 0.721 | 0.806 |

Hop 37 takes the ion from the site of atom 31 in cell [0 0 0] to that of atom 28. At the highest image its neighbours are B at 1.23, Mn at 1.90, O at 2.50, O at 2.50, O at 2.55, O at 2.55 Å.

| Path (Å) | x | y | z | Energy (eV) |
| --- | --- | --- | --- | --- |
| 0.00 | 0.899 | 0.471 | 0.432 | 0.592 |
| 0.97 | 0.917 | 0.482 | 0.461 | 0.724 |
| 1.94 | 0.929 | 0.497 | 0.484 | 1.410 |
| 2.92 | 0.936 | 0.504 | 0.495 | 1.669 |
| 3.90 | 0.950 | 0.579 | 0.520 | 2.812 |
| 4.89 | 0.927 | 0.643 | 0.590 | 3.094 |
| 5.86 | 0.915 | 0.665 | 0.600 | 3.000 |
| 6.83 | 0.912 | 0.674 | 0.591 | 3.143 |
| 7.81 | 0.918 | 0.685 | 0.589 | 3.820 |

Hop 38 takes the ion from the site of atom 24 in cell [0 0 0] to that of atom 23. At the highest image its neighbours are B at 1.35, Mn at 1.96, O at 2.37, O at 2.41, B at 2.42, O at 2.46 Å.

| Path (Å) | x | y | z | Energy (eV) |
| --- | --- | --- | --- | --- |
| 0.00 | 0.532 | 0.794 | 0.455 | 1.354 |
| 0.60 | 0.514 | 0.788 | 0.444 | 1.417 |
| 1.22 | 0.474 | 0.779 | 0.431 | 1.671 |
| 1.82 | 0.436 | 0.758 | 0.400 | 2.884 |
| 2.41 | 0.427 | 0.737 | 0.353 | 3.866 |
| 2.92 | 0.415 | 0.727 | 0.316 | 3.609 |
| 3.43 | 0.406 | 0.715 | 0.284 | 3.152 |
| 3.95 | 0.397 | 0.713 | 0.265 | 2.802 |
| 4.46 | 0.389 | 0.716 | 0.254 | 2.747 |

Hop 39 takes the ion from the site of atom 14 in cell [0 1 0] to that of atom 13. At the highest image its neighbours are B at 1.22, B at 2.38, O at 2.45, O at 2.50, Mn at 2.69, O at 2.71 Å. The tries that converged had saddles at 2.319, 2.315 and 2.315 eV.

| Path (Å) | x | y | z | Energy (eV) |
| --- | --- | --- | --- | --- |
| 0.00 | 0.799 | 1.044 | 0.767 | 1.547 |
| 0.81 | 0.831 | 1.041 | 0.744 | 1.651 |
| 1.62 | 0.863 | 1.038 | 0.703 | 2.099 |
| 2.42 | 0.902 | 1.026 | 0.642 | 2.315 |
| 3.00 | 0.941 | 0.997 | 0.585 | 2.134 |
| 3.59 | 0.970 | 0.981 | 0.523 | 1.765 |
| 4.18 | 0.980 | 0.974 | 0.463 | 1.490 |
| 4.77 | 0.978 | 0.967 | 0.413 | 1.336 |
| 5.37 | 0.972 | 0.961 | 0.385 | 1.310 |

Hop 40 takes the ion from the site of atom 23 in cell [0 0 0] to that of atom 16. At the highest image its neighbours are B at 1.35, Mn at 2.02, B at 2.07, O at 2.24, O at 2.45, O at 2.45 Å. The tries that converged had saddles at 2.380, 2.385 and 2.389 eV.

| Path (Å) | x | y | z | Energy (eV) |
| --- | --- | --- | --- | --- |
| 0.00 | 0.369 | 0.735 | 0.270 | 1.790 |
| 0.70 | 0.376 | 0.713 | 0.279 | 1.868 |
| 1.40 | 0.390 | 0.672 | 0.294 | 2.003 |
| 2.09 | 0.427 | 0.605 | 0.317 | 2.380 |
| 2.66 | 0.468 | 0.546 | 0.318 | 1.866 |
| 3.21 | 0.507 | 0.499 | 0.296 | 1.690 |
| 3.76 | 0.528 | 0.451 | 0.279 | 1.535 |
| 4.31 | 0.535 | 0.405 | 0.271 | 1.405 |
| 4.85 | 0.538 | 0.370 | 0.272 | 1.354 |

Hop 42 takes the ion from the site of atom 20 in cell [0 −1 0] to that of atom 19. At the highest image its neighbours are B at 1.40, B at 1.40, B at 2.05, O at 2.23, O at 2.34, O at 2.39 Å.

| Path (Å) | x | y | z | Energy (eV) |
| --- | --- | --- | --- | --- |
| 0.00 | 0.176 | -0.151 | 0.626 | 2.583 |
| 0.74 | 0.179 | -0.129 | 0.638 | 2.738 |
| 1.49 | 0.176 | -0.080 | 0.676 | 3.168 |
| 2.25 | 0.176 | -0.047 | 0.723 | 3.396 |
| 2.98 | 0.175 | -0.035 | 0.753 | 2.919 |
| 3.72 | 0.127 | 0.004 | 0.777 | 2.705 |
| 4.47 | 0.084 | 0.047 | 0.800 | 2.560 |
| 5.23 | 0.050 | 0.072 | 0.846 | 2.510 |
| 5.98 | 0.028 | 0.066 | 0.904 | 2.470 |

Hop 43 takes the ion from the site of atom 29 in cell [0 0 0] to that of atom 16. At the highest image its neighbours are B at 1.38, O at 2.25, O at 2.32, O at 2.64, B at 2.73, Mn at 2.75 Å.

| Path (Å) | x | y | z | Energy (eV) |
| --- | --- | --- | --- | --- |
| 0.00 | 0.143 | 0.605 | 0.281 | 1.790 |
| 0.86 | 0.159 | 0.573 | 0.290 | 1.957 |
| 1.72 | 0.175 | 0.544 | 0.296 | 3.103 |
| 2.59 | 0.213 | 0.537 | 0.297 | 4.369 |
| 3.45 | 0.276 | 0.471 | 0.275 | 5.506 |
| 4.28 | 0.341 | 0.435 | 0.309 | 5.043 |
| 5.10 | 0.437 | 0.397 | 0.299 | 3.530 |
| 5.92 | 0.511 | 0.381 | 0.289 | 3.282 |
| 6.75 | 0.560 | 0.373 | 0.291 | 3.263 |

Hop 46 takes the ion from the site of atom 28 in cell [0 0 0] to that of atom 13. At the highest image its neighbours are B at 1.42, Mn at 1.76, O at 2.42, O at 2.43, O at 2.63, O at 2.64 Å. The tries that converged had saddles at 1.614, 1.612 and 1.612 eV.

| Path (Å) | x | y | z | Energy (eV) |
| --- | --- | --- | --- | --- |
| 0.00 | 0.902 | 0.703 | 0.588 | 1.548 |
| 0.55 | 0.897 | 0.714 | 0.578 | 1.542 |
| 1.10 | 0.884 | 0.735 | 0.564 | 1.612 |
| 1.91 | 0.870 | 0.757 | 0.549 | 1.537 |
| 2.74 | 0.849 | 0.806 | 0.547 | 1.156 |
| 3.54 | 0.852 | 0.808 | 0.539 | 0.826 |
| 4.34 | 0.883 | 0.839 | 0.519 | 0.756 |
| 5.15 | 0.891 | 0.855 | 0.511 | 0.649 |
| 5.95 | 0.891 | 0.868 | 0.506 | 0.591 |

Hop 47 takes the ion from the site of atom 28 in cell [−1 0 0] to that of atom 15. At the highest image its neighbours are Mn at 1.64, B at 2.01, O at 2.55, O at 2.56, O at 2.57, O at 2.70 Å.

| Path (Å) | x | y | z | Energy (eV) |
| --- | --- | --- | --- | --- |
| 0.00 | -0.034 | 0.631 | 0.619 | 2.194 |
| 0.87 | -0.065 | 0.659 | 0.608 | 2.276 |
| 1.74 | -0.094 | 0.680 | 0.594 | 2.741 |
| 2.61 | -0.048 | 0.658 | 0.608 | 3.036 |
| 3.51 | 0.062 | 0.590 | 0.616 | 2.794 |
| 4.41 | 0.155 | 0.540 | 0.609 | 2.619 |
| 5.29 | 0.256 | 0.497 | 0.565 | 1.466 |
| 6.18 | 0.302 | 0.503 | 0.559 | 0.722 |
| 7.07 | 0.319 | 0.503 | 0.563 | 0.595 |

Hop 48 takes the ion from the site of atom 20 in cell [0 0 0] to that of atom 15. At the highest image its neighbours are B at 1.48, Mn at 1.87, B at 2.11, Ag at 2.35, O at 2.37, O at 2.48 Å. The tries that converged had saddles at 3.183, 3.177 and 3.178 eV.

| Path (Å) | x | y | z | Energy (eV) |
| --- | --- | --- | --- | --- |
| 0.00 | 0.188 | 0.838 | 0.630 | 2.197 |
| 0.73 | 0.189 | 0.834 | 0.628 | 2.247 |
| 1.46 | 0.212 | 0.796 | 0.622 | 2.591 |
| 2.19 | 0.249 | 0.732 | 0.617 | 2.809 |
| 2.92 | 0.281 | 0.679 | 0.609 | 2.936 |
| 3.68 | 0.326 | 0.626 | 0.589 | 3.177 |
| 4.52 | 0.339 | 0.564 | 0.568 | 2.961 |
| 5.37 | 0.324 | 0.533 | 0.563 | 2.536 |
| 6.23 | 0.317 | 0.517 | 0.558 | 2.469 |

A hop's forward barrier is its saddle less its start, and its backward one the saddle less its end. The last column is the furthest that any other atom ends from where it began, which is large when the hop rearranges its surroundings.

| Hop | Length (Å) | Start (eV) | Saddle (eV) | End (eV) | Forward (eV) | Back (eV) | Steps | Others move (Å) |
| --- | --- | --- | --- | --- | --- | --- | --- | --- |
| 1 | 2.22 | 1.355 | 3.291 | 3.291 | 1.936 | 0.000 | 371 | 1.15 |
| 2 | 2.30 | 2.195 | ends merged | 2.195 |  |  |  | 0.03 |
| 3 | 2.30 | 4.057 | 5.975 | 2.575 | 1.918 | 3.400 | 267 | 2.22 |
| 4 | 2.31 | 1.311 | 3.786 | 2.197 | 2.475 | 1.589 | 143 | 2.17 |
| 5 | 2.33 | 1.649 | 3.227 | 2.498 | 1.578 | 0.729 | 293 | 1.59 |
| 6 | 2.34 | did not converge |  |  |  |  |  |  |
| 7 | 2.34 | 0.000 | 1.784 | 1.562 | 1.784 | 0.222 | 194 | 1.88 |
| 8 | 2.34 | 2.122 | 2.824 | 0.972 | 0.702 | 1.852 | 262 | 1.69 |
| 9 | 2.34 | did not converge |  |  |  |  |  |  |
| 10 | 2.34 | did not converge |  |  |  |  |  |  |
| 11 | 2.35 | 2.371 | 2.378 | 2.378 | 0.008 | 0.000 | 124 | 0.34 |
| 12 | 2.35 | 0.000 | 4.558 | 2.746 | 4.558 | 1.812 | 171 | 1.15 |
| 13 | 2.35 | 2.497 | 6.295 | 3.819 | 3.798 | 2.476 | 187 | 1.09 |
| 14 | 2.35 | 2.497 | 3.346 | 0.594 | 0.849 | 2.752 | 97 | 1.15 |
| 15 | 2.35 | 4.061 | 4.085 | 2.745 | 0.024 | 1.340 | 97 | 0.57 |
| 16 | 2.36 | 2.469 | 4.317 | 4.267 | 1.848 | 0.051 | 164 | 0.84 |
| 17 | 2.37 | 1.648 | 4.059 | 2.121 | 2.411 | 1.938 | 122 | 1.45 |
| 18 | 2.37 | 2.197 | 2.439 | 1.791 | 0.242 | 0.649 | 211 | 1.03 |
| 19 | 2.37 | 0.001 | 2.531 | 2.379 | 2.529 | 0.152 | 381 | 1.23 |
| 20 | 2.37 | 2.371 | 5.313 | 3.818 | 2.941 | 1.495 | 240 | 1.36 |
| 21 | 2.37 | 1.545 | 2.651 | 2.198 | 1.106 | 0.453 | 216 | 2.04 |
| 22 | 2.37 | 2.581 | 2.996 | 0.804 | 0.415 | 2.192 | 180 | 1.57 |
| 23 | 2.37 | 1.354 | 2.647 | 2.379 | 1.293 | 0.268 | 244 | 0.85 |
| 24 | 2.37 | did not converge |  |  |  |  |  |  |
| 25 | 2.38 | 2.469 | 4.468 | 0.798 | 1.999 | 3.670 | 160 | 1.58 |
| 26 | 2.38 | 2.575 | 3.071 | 2.379 | 0.496 | 0.692 | 213 | 2.08 |
| 27 | 2.38 | 2.583 | 4.211 | 4.059 | 1.628 | 0.152 | 256 | 1.07 |
| 28 | 2.38 | 1.309 | 3.052 | 2.470 | 1.743 | 0.583 | 318 | 1.13 |
| 29 | 2.39 | 2.581 | ends merged | 2.575 |  |  |  | 0.10 |
| 30 | 2.39 | 1.312 | 4.491 | 2.582 | 3.179 | 1.908 | 358 | 0.98 |
| 31 | 2.39 | 2.470 | 3.071 | 2.749 | 0.601 | 0.322 | 303 | 0.75 |
| 32 | 2.39 | 0.000 | 2.745 | 2.121 | 2.745 | 0.624 | 140 | 1.68 |
| 33 | 2.39 | 2.121 | 3.342 | 2.497 | 1.221 | 0.845 | 165 | 1.21 |
| 34 | 2.39 | 3.290 | 4.551 | 3.818 | 1.260 | 0.732 | 154 | 1.66 |
| 35 | 2.40 | did not converge |  |  |  |  |  |  |
| 36 | 2.41 | 1.311 | 2.252 | 0.806 | 0.941 | 1.446 | 255 | 1.40 |
| 37 | 2.41 | 0.592 | 3.820 | 3.820 | 3.228 | 0.000 | 203 | 1.25 |
| 38 | 2.42 | 1.354 | 3.866 | 2.747 | 2.512 | 1.119 | 95 | 1.04 |
| 39 | 2.44 | 1.547 | 2.315 | 1.310 | 0.768 | 1.005 | 214 | 1.47 |
| 40 | 2.44 | 1.790 | 2.380 | 1.354 | 0.590 | 1.026 | 153 | 0.98 |
| 41 | 2.45 | did not converge |  |  |  |  |  |  |
| 42 | 2.45 | 2.583 | 3.396 | 2.470 | 0.813 | 0.927 | 378 | 0.97 |
| 43 | 2.47 | 1.790 | 5.506 | 3.263 | 3.716 | 2.244 | 226 | 1.19 |
| 44 | 2.48 | did not converge |  |  |  |  |  |  |
| 45 | 2.50 | did not converge |  |  |  |  |  |  |
| 46 | 2.55 | 1.548 | 1.612 | 0.591 | 0.064 | 1.021 | 237 | 0.82 |
| 47 | 2.57 | 2.194 | 3.036 | 0.595 | 0.842 | 2.441 | 366 | 1.02 |
| 48 | 2.59 | 2.197 | 3.177 | 2.469 | 0.980 | 0.708 | 296 | 0.88 |

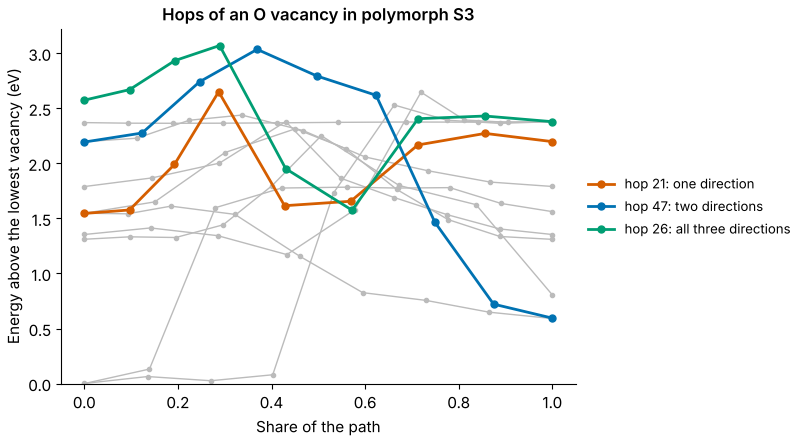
The energy along the ten lowest hops of an O vacancy in polymorph S3, and 2 more that open a way across, with a point for each image of the band. Those whose ends merged are left out. The coloured ones are those that first open a way across the crystal.

The ends also give a vacancy's energy on each kind of site. Where the lowest and highest differ, the vacancy can relax in more than one way.

| Atoms | Lowest end (eV) | Highest end (eV) |
| --- | --- | --- |
| 22 | 0.000 | 0.001 |
| 28 | 0.591 | 0.595 |
| 32 | 0.798 | 1.562 |
| 14 | 1.309 | 1.312 |
| 23 | 1.354 | 1.355 |
| 13 | 1.545 | 1.548 |
| 18 | 1.648 | 1.649 |
| 16 | 1.790 | 1.791 |
| 26 | 2.121 | 2.122 |
| 15 | 2.194 | 2.197 |
| 17 | 2.195 | 2.198 |
| 30 | 2.371 | 2.371 |
| 33 | 2.378 | 2.379 |
| 20 | 2.469 | 2.470 |
| 27 | 2.497 | 2.498 |
| 25 | 2.575 | 2.575 |
| 19 | 2.581 | 2.583 |
| 24 | 2.745 | 2.749 |
| 29 | 3.263 | 3.291 |
| 31 | 3.818 | 3.820 |
| 21 | 4.057 | 4.267 |

An easy hop may only rattle a vacancy between two sites. So the hops and their copies under the symmetry were added in order of their saddles, until they joined a site to its own image in another cell. That saddle, measured from the lowest vacancy, is the barrier to crossing the crystal.

| Crosses | Barrier (eV) | Set by hop |
| --- | --- | --- |
| along [0 1 −1] | 2.651 | 21 |
| within the (1 1 1) planes | 3.036 | 47 |
| in all three directions | 3.071 | 26 |

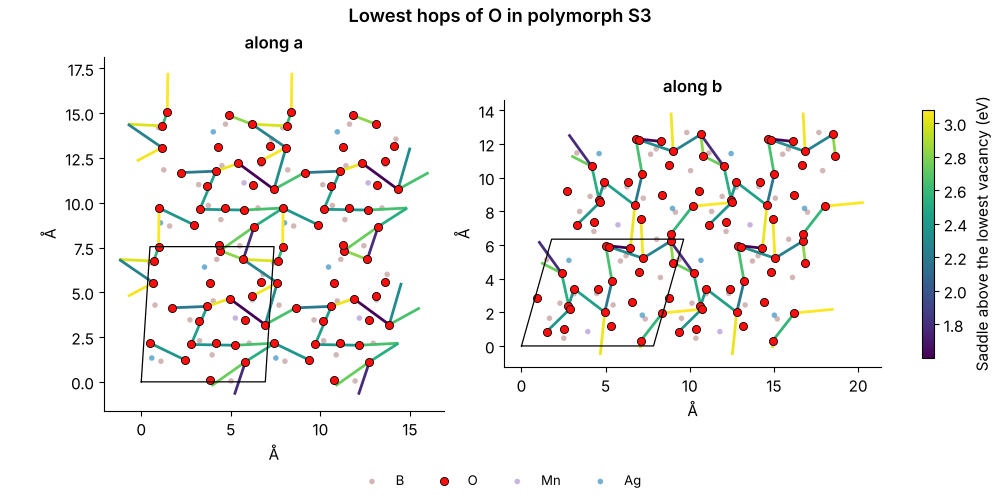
The O sites of polymorph S3 (outlined) and the hops between them whose saddles lie at most 3.07 eV above the lowest vacancy, drawn as straight lines and coloured by that height. They cross the crystal in all three directions. The black outline is the smallest cell (a, b, c = 7.26, 7.63, 7.99 Å; α, β, γ = 79°, 71°, 65°), whose axes needn't be the conventional cell's. Hops that overlap in projection may lie at different depths. Some lines join two sites that share one split vacancy.

A vacancy's strain and charge reach its images, so the limiting hops were found again in 3×3×3 cells (972 sites, 19.0 Å wide). The largest of the changes in a hop's forward barrier, its backward barrier and its saddle's height above the band's lowest point is taken as the error, or 0.01 eV if it's less.

| Hop | The band's energies in the larger box (eV) | Forward and back there (eV) | In the first box (eV) |
| --- | --- | --- | --- |
| 21 | 0.000, 0.029, 0.348, 1.009, 0.084, 0.113, 0.602, 0.841, 0.776 | 1.009, 0.233 | 1.106, 0.453 |
| 47 | 0.000, 0.093, 0.951, 1.255, 1.080, 0.897, 0.345, -1.427, -1.518 | 1.255, 2.773 | 0.842, 2.441 |

In hop 21 the difference between the ends, or the band's dip below its start, changes by over 0.1 eV, so the vacancy relaxed differently in the larger box.

An O vacancy crosses the crystal along [0 1 −1] over 2.65 ± 0.22 eV, within the (1 1 1) planes over 3.04 ± 0.41 eV and in all three directions over 3.07 eV. The error is the change in the limiting hop's own barrier in a larger box,
  though a way in more directions may need an earlier row's hop too, and share its error. It leaves out any change in that hop's height above the lowest vacancy, and the potential's own error. Of the 48 bands, 8 did not converge and are left out, so an easier way may exist.

With no vacancies put in, no diffusion of O through the framework was resolved in 40 ps at up to 1450 K.

No run with vacancies was made.

Further known sources of error: forms, sites, paths or phases that the search missed.

